# Simulated properties of LuGa2W3, polymorph S1

LuGa2W3 is treated as an alloy, with no charges. A structure search gave the polymorphs and their orderings their names. “The learned potential” is the interatomic potential of that search. PET-MAD and PET-OMat are open learned potentials, and are named wherever they're used. Our DFT code, like VASP, is a plane-wave DFT code. These logs supplement a report on the compound, whose other calculations supply the inputs that aren't derived here.

S1, an ordered state, as relaxed in r²SCAN+rVV10 with no U, in fractional coordinates:
P21/m; a 6.568, b 4.408, c 14.264, α 90.0, β 96.6, γ 90.0
Lu 2e 0.213 0.750 0.851
Lu 2e 0.287 0.250 0.149
Ga 2e 0.444 0.250 0.788
Ga 2e 0.465 0.750 0.038
Ga 2e 0.950 0.250 0.788
Ga 2e 0.054 0.750 0.038
W 2e 0.375 0.250 0.499
W 2e 0.662 0.250 0.650
W 2e 0.415 0.750 0.661
W 2e 0.874 0.250 0.498
W 2e 0.162 0.250 0.649
W 2e 0.915 0.750 0.661
Lu has 12 or 14 neighbours at 2.88–3.61 Å (uncounted ones from 3.28); Ga has 9 or 10 neighbours at 2.49–3.33 Å (uncounted ones from 3.24); W has 10 to 14 neighbours at 2.54–3.29 Å (uncounted ones from 3.28).

A calculation below may use another cell or other axes, or relax the structure again.

## Ideal strength of LuGa2W3, polymorph S1

The ideal strength is the highest stress that a perfect crystal bears before it gives way. A real one fails at its flaws far sooner, but the ideal strength sets the limit, and shows which bonds go first and whether shear or tension is the easier way to fail.

The settings and the unstrained structure are those of the elastic constants: VASP with plane waves up to 600 eV and r²SCAN+rVV10, in a cell of 24 atoms with a 9×7×3 k-mesh. In this calculation the cell at rest has no gap, so every cell's levels are filled by linear tetrahedra, whether or not its distortion opens one. There is no spin polarisation or spin–orbit coupling. A load is applied in steps, each to the last one's relaxed cell. One strain is imposed, and the other five and the atoms relax until those stresses match the unstrained cell's, to forces under 10 meV/Å, or 20 after eight points. A relaxation starts from a guess in the open learned potential PET-OMat, where that stays near the start. That guess could break a bond too soon, so where the stress falls by over 3% straight after its highest, the step is done again without it. A load ends once its stress has fallen by about 2% from its highest, or after twelve steps, or at a step that doesn't settle. So only the first peak is found, which may be a slip or a change of structure rather than a fracture. The first pull is across the most widely spaced planes. The shear slides the most widely spaced planes along their shortest repeat, in one sense only. The cell keeps whatever symmetry the load leaves it, so a weaker way of failing that breaks that symmetry, or needs a larger cell, would be missed. The numbers of k-points and of points in the Fourier grids stay as they were, so along a stretch the k-mesh gets finer and the grids coarser.

For each point the listings have VASP's last cycle, its energy in eV and its stress, and then the largest force. The stress is in kbar, in the order xx, yy, zz, xy, yz, zx, and is positive in compression. In the tables it is multiplied by −0.1 and resolved on the load. It is the true stress, and the strain is the engineering one. Normal stresses first have the finite basis's offset taken off, which is 0.760 GPa, with tension positive, times the unstrained volume over the cell's own. The unstrained cell keeps a stress of -0.068 -0.080 -0.084 0.000 0.001 0.000 GPa, with tension positive and in the order xx, yy, zz, yz, xz, xy. Indices are the conventional cell's, and Cartesian directions refer to the frame that has x along a and y along b. The unstrained cell's last point was:

```
DAV:   5    -0.880554685606E+03   -0.19379E-06   -0.33321E-07 12760   0.712E-03
   1 F= -.88055469E+03 E0= -.88055469E+03  d E =0.000000E+00
  in kB      -6.91827    -6.80665    -6.76257     0.00000     0.00000    -0.01261
```

### The pull along [1 0 4]

In Cartesian axes the pull is along (0.00, 0.00, 1.00). Each step adds a strain of 3% to the last cell. At step 4 the stress fell when the relaxation started from the guess, so that run is set aside, and from that step on the listings are of runs without one.

Step 1:

```
point 1
DAV:  39    -0.880287290512E+03    0.27765E-06   -0.41812E-07 14025   0.343E-03
   1 F= -.88028729E+03 E0= -.88028729E+03  d E =0.000000E+00
  in kB      -0.59413    -6.93090   -73.82325     0.00000     0.00000     0.05274
  largest force 79.4 meV/Å
point 2
DAV:  15    -0.880293635581E+03   -0.38373E-07   -0.14402E-07 14025   0.370E-03
   1 F= -.88029364E+03 E0= -.88029364E+03  d E =0.000000E+00
  in kB      -8.69829    -6.17771   -72.99760     0.00000     0.00000    -0.03023
  largest force 9.0 meV/Å
point 3
DAV:  12    -0.880293910390E+03    0.65845E-06   -0.27287E-07 14025   0.421E-03
   1 F= -.88029391E+03 E0= -.88029391E+03  d E =0.000000E+00
  in kB      -6.74631    -6.71719   -72.91929     0.00000     0.00000    -0.01455
  largest force 2.9 meV/Å
```

The last point's cell, positions and forces are:

```
  volume of cell :      417.74
      direct lattice vectors                 reciprocal lattice vectors
     0.000000000 -4.382438863  0.000000000     0.000000000 -0.228183446  0.000000000
    -6.530148413 -0.000000000  0.000048075    -0.153136003 -0.000000000 -0.017185202
     1.638123070  0.000000000-14.597187324    -0.000000504 -0.000000000 -0.068506405

 POSITION                                       TOTAL-FORCE (eV/Angst)
 -----------------------------------------------------------------------------------
     -3.28946     -1.09561     -3.14392         0.000434      0.000000     -0.000921
     -1.91543     -3.28683    -14.01674        -0.000777      0.000000      0.000494
     -1.60256     -3.28683    -11.45322        -0.000434      0.000000      0.000921
     -2.97659     -1.09561     -0.58040         0.000777     -0.000000     -0.000494
      0.02849     -1.09561     -3.14377        -0.000049     -0.000000     -0.000665
     -4.60471     -3.28683    -14.01781         0.001369     -0.000000      0.000222
     -4.92052     -3.28683    -11.45337         0.000049      0.000000      0.000665
     -0.28731     -1.09561     -0.57933        -0.001369      0.000000     -0.000222
     -4.89691     -3.28683     -2.16525        -0.000149     -0.000000      0.000626
     -3.26134     -1.09561    -12.38813        -0.000151     -0.000000      0.001319
     -1.63069     -3.28683     -2.20901         0.000151      0.000000     -0.001319
      0.00488     -1.09561    -12.43189         0.000149     -0.000000     -0.000626
     -3.26002     -1.09561     -7.31481         0.000067      0.000000      0.001155
     -1.63122     -1.09561     -5.13055         0.000035     -0.000000      0.002898
     -3.26081     -3.28683     -9.46658        -0.000035     -0.000000     -0.002898
     -1.63201     -3.28683     -7.28233        -0.000067      0.000000     -0.001155
     -3.26510     -3.28683     -4.98779         0.000774     -0.000000      0.000586
     -1.62692     -1.09561     -9.60935        -0.000774     -0.000000     -0.000586
      0.00058     -1.09561     -7.31437        -0.000415     -0.000000      0.001183
     -4.89558     -1.09561     -5.14604         0.000261      0.000000      0.001922
      0.00356     -3.28683     -9.45110        -0.000261     -0.000000     -0.001922
     -4.89260     -3.28683     -7.28277         0.000415      0.000000     -0.001183
      0.00513     -3.28683     -4.98765        -0.000486     -0.000000      0.000476
     -4.89716     -1.09561     -9.60949         0.000486      0.000000     -0.000476
 -----------------------------------------------------------------------------------
    total drift:                               -0.000000     -0.000000     -0.000011
```

Step 2:

```
point 1
DAV:  19    -0.879573263877E+03    0.42914E-06   -0.59130E-07 14025   0.308E-03
   1 F= -.87957326E+03 E0= -.87957326E+03  d E =0.000000E+00
  in kB      -0.40419    -7.25013  -121.65618     0.00000     0.00000     0.26916
  largest force 51.2 meV/Å
point 2
DAV:  15    -0.879578172881E+03   -0.20819E-06   -0.25318E-07 14025   0.216E-03
   1 F= -.87957817E+03 E0= -.87957817E+03  d E =0.000000E+00
  in kB      -8.18276    -5.99582  -122.23399     0.00000     0.00000    -0.08801
  largest force 7.8 meV/Å
point 3
DAV:  10    -0.879578418611E+03   -0.61047E-06   -0.10085E-06 15315   0.710E-03
   1 F= -.87957842E+03 E0= -.87957842E+03  d E =0.000000E+00
  in kB      -6.81108    -6.68235  -122.17294     0.00000     0.00000    -0.02718
  largest force 4.2 meV/Å
```

The last point's cell, positions and forces are:

```
  volume of cell :      425.32
      direct lattice vectors                 reciprocal lattice vectors
    -0.000000000 -4.351390007  0.000000000    -0.000000000 -0.229811623  0.000000000
    -6.501056181  0.000000000 -0.001111468    -0.153818312  0.000000000 -0.016657076
     1.628128673 -0.000000000-15.034811686     0.000011371 -0.000000000 -0.066511075

 POSITION                                       TOTAL-FORCE (eV/Angst)
 -----------------------------------------------------------------------------------
     -3.28189     -1.08785     -3.29418        -0.000332     -0.000000     -0.002193
     -1.90570     -3.26354    -14.40861         0.000030      0.000000     -0.000654
     -1.59104     -3.26354    -11.74174         0.000332     -0.000000      0.002193
     -2.96723     -1.08785     -0.62732        -0.000030     -0.000000      0.000654
      0.03291     -1.08785     -3.29357         0.000435     -0.000000     -0.001691
     -4.59000     -3.26354    -14.40945         0.000610      0.000000     -0.000446
     -4.90584     -3.26354    -11.74235        -0.000435     -0.000000      0.001691
     -0.28293     -1.08785     -0.62647        -0.000610     -0.000000      0.000446
     -4.87560     -3.26354     -2.23243        -0.000041     -0.000000      0.003095
     -3.24805     -1.08785    -12.72580        -0.000260      0.000000      0.001404
     -1.62488     -3.26354     -2.31013         0.000260      0.000000     -0.001404
      0.00267     -1.08785    -12.80349         0.000041      0.000000     -0.003095
     -3.24666     -1.08785     -7.53028         0.000360      0.000000      0.001169
     -1.62490     -1.08785     -5.31004        -0.000568      0.000000      0.004174
     -3.24803     -3.26354     -9.72588         0.000568     -0.000000     -0.004174
     -1.62627     -3.26354     -7.50564        -0.000360      0.000000     -0.001169
     -3.25248     -3.26354     -5.18120         0.001424      0.000000      0.000018
     -1.62044     -1.08785     -9.85472        -0.001424     -0.000000     -0.000018
     -0.00049     -1.08785     -7.52683        -0.000518     -0.000000      0.000348
     -4.87507     -1.08785     -5.33303         0.000445      0.000000      0.002428
      0.00214     -3.26354     -9.70289        -0.000445      0.000000     -0.002428
     -4.87244     -3.26354     -7.50909         0.000518      0.000000     -0.000348
      0.00403     -3.26354     -5.17980        -0.001163      0.000000      0.000120
     -4.87696     -1.08785     -9.85613         0.001163     -0.000000     -0.000120
 -----------------------------------------------------------------------------------
    total drift:                                0.000000     -0.000000      0.000000
```

Step 3:

```
point 1
DAV:  32    -0.878550493314E+03   -0.30588E-07   -0.27251E-07 14025   0.551E-03
   1 F= -.87855049E+03 E0= -.87855049E+03  d E =0.000000E+00
  in kB      -3.12287    -7.51591  -146.37366     0.00000     0.00000     0.05425
  largest force 81.5 meV/Å
point 2
DAV:  15    -0.878552932137E+03   -0.65775E-06   -0.25604E-07 14025   0.296E-03
   1 F= -.87855293E+03 E0= -.87855293E+03  d E =0.000000E+00
  in kB      -8.01585    -6.52962  -147.42871     0.00000     0.00000     0.00937
  largest force 9.8 meV/Å
point 3
DAV:  13    -0.878553124141E+03    0.52457E-06   -0.21517E-07 14025   0.373E-03
   1 F= -.87855312E+03 E0= -.87855312E+03  d E =0.000000E+00
  in kB      -6.73179    -6.63271  -147.31323     0.00000     0.00000    -0.04179
  largest force 3.2 meV/Å
```

The last point's cell, positions and forces are:

```
  volume of cell :      432.63
      direct lattice vectors                 reciprocal lattice vectors
    -0.000000000 -4.318119146  0.000000000     0.000000000 -0.231582308  0.000000000
    -6.469579419 -0.000000000 -0.002275322    -0.154563875  0.000000000 -0.016144859
     1.617534495  0.000000000-15.485573039     0.000022710 -0.000000000 -0.064573863

 POSITION                                       TOTAL-FORCE (eV/Angst)
 -----------------------------------------------------------------------------------
     -3.27490     -1.07953     -3.46009        -0.000336      0.000000      0.001313
     -1.88797     -3.23859    -14.81566         0.001953      0.000000     -0.000202
     -1.57714     -3.23859    -12.02776         0.000336     -0.000000     -0.001313
     -2.96408     -1.07953     -0.67219        -0.001953      0.000000      0.000202
      0.03718     -1.07953     -3.45932         0.000074     -0.000000      0.002057
     -4.58193     -3.23859    -14.81496        -0.002384     -0.000000      0.000937
     -4.88923     -3.23859    -12.02853        -0.000074     -0.000000     -0.002057
     -0.27011     -1.07953     -0.67289         0.002384     -0.000000     -0.000937
     -4.85378     -3.23859     -2.29348        -0.000880      0.000000      0.002334
     -3.23274     -1.07953    -13.08050        -0.000525     -0.000000      0.002799
     -1.61931     -3.23859     -2.40735         0.000525      0.000000     -0.002799
      0.00174     -1.07953    -13.19437         0.000880      0.000000     -0.002334
     -3.23215     -1.07953     -7.75084        -0.000233      0.000000     -0.000441
     -1.61858     -1.07953     -5.49941         0.000530     -0.000000     -0.001265
     -3.23347     -3.23859     -9.98844        -0.000530     -0.000000      0.001265
     -1.61990     -3.23859     -7.73701         0.000233     -0.000000      0.000441
     -3.23885     -3.23859     -5.38635        -0.000586     -0.000000      0.000224
     -1.61320     -1.07953    -10.10150         0.000586     -0.000000     -0.000224
     -0.00200     -1.07953     -7.74288        -0.000264     -0.000000     -0.001389
     -4.85342     -1.07953     -5.53131         0.000648     -0.000000     -0.003108
      0.00137     -3.23859     -9.95654        -0.000648     -0.000000      0.003108
     -4.85005     -3.23859     -7.74496         0.000264      0.000000      0.001389
      0.00079     -3.23859     -5.38104        -0.000090     -0.000000     -0.001133
     -4.85284     -1.07953    -10.10681         0.000090      0.000000      0.001133
 -----------------------------------------------------------------------------------
    total drift:                                0.000000     -0.000000      0.000000
```

Step 4:

```
point 1
DAV:  52    -0.877204110988E+03    0.49641E-06   -0.85919E-06 20115   0.630E-02
   1 F= -.87720411E+03 E0= -.87720411E+03  d E =0.000000E+00
  in kB     -38.91599   -41.34791  -196.03638     0.00000     0.00000     0.09630
  largest force 401.3 meV/Å
point 2
DAV:  18    -0.877407615563E+03   -0.36097E-06   -0.46572E-07 14025   0.461E-03
   1 F= -.87740762E+03 E0= -.87740762E+03  d E =0.000000E+00
  in kB      -6.26887    -8.09205  -142.90016     0.00000     0.00000    -0.29103
  largest force 72.7 meV/Å
point 3
DAV:  12    -0.877412082291E+03    0.36391E-06   -0.10214E-06 15945   0.755E-03
   1 F= -.87741208E+03 E0= -.87741208E+03  d E =0.000000E+00
  in kB      -5.99708    -5.89080  -143.86175     0.00000     0.00000    -0.06485
  largest force 23.6 meV/Å
point 4
DAV:  12    -0.877412953589E+03    0.71761E-06   -0.36375E-07 14025   0.417E-03
   1 F= -.87741295E+03 E0= -.87741295E+03  d E =0.000000E+00
  in kB      -6.45627    -5.86299  -143.13294     0.00000     0.00000    -0.01775
  largest force 13.2 meV/Å
point 5
DAV:  12    -0.877413070628E+03   -0.33737E-06   -0.31875E-07 14025   0.280E-03
   1 F= -.87741307E+03 E0= -.87741307E+03  d E =0.000000E+00
  in kB      -6.34610    -6.22954  -142.48383     0.00000     0.00000     0.03580
  largest force 5.4 meV/Å
```

The last point's cell, positions and forces are:

```
  volume of cell :      440.27
      direct lattice vectors                 reciprocal lattice vectors
    -0.000000000 -4.290846788  0.000000000     0.000000000 -0.233054231  0.000000000
    -6.432736640 -0.000000000 -0.001480045    -0.155451222  0.000000000 -0.015695364
     1.610451468  0.000000000-15.950355970     0.000014424 -0.000000000 -0.062693069

 POSITION                                       TOTAL-FORCE (eV/Angst)
 -----------------------------------------------------------------------------------
     -3.23112     -1.07271     -3.65441         0.000853     -0.000000      0.000475
     -1.86215     -3.21814    -15.26488        -0.002293     -0.000000      0.001651
     -1.59117     -3.21814    -12.29743        -0.000853     -0.000000     -0.000475
     -2.96013     -1.07271     -0.68695         0.002293      0.000000     -0.001651
      0.01043     -1.07271     -3.65513        -0.000606      0.000000      0.000366
     -4.56871     -3.21814    -15.26310         0.002933     -0.000000      0.002294
     -4.83272     -3.21814    -12.29670         0.000606      0.000000     -0.000366
     -0.25358     -1.07271     -0.68874        -0.002933      0.000000     -0.002294
     -4.82709     -3.21814     -2.48316        -0.000397      0.000000      0.005359
     -3.21196     -1.07271    -13.46106         0.000288     -0.000000     -0.001282
     -1.61032     -3.21814     -2.49078        -0.000288     -0.000000      0.001282
      0.00481     -1.07271    -13.46867         0.000397     -0.000000     -0.005359
     -3.21416     -1.07271     -7.97064        -0.000134     -0.000000     -0.000989
     -1.61034     -1.07271     -5.73248         0.001160      0.000000      0.000378
     -3.21195     -3.21814    -10.21936        -0.001160      0.000000     -0.000378
     -1.60812     -3.21814     -7.98119         0.000134      0.000000      0.000989
     -3.21641     -3.21814     -5.59936        -0.000453     -0.000000     -0.002048
     -1.60588     -1.07271    -10.35248         0.000453      0.000000      0.002048
      0.00015     -1.07271     -7.96948        -0.000270      0.000000     -0.000484
     -4.82611     -1.07271     -5.73644         0.000884      0.000000     -0.001410
      0.00382     -3.21814    -10.21540        -0.000884      0.000000      0.001410
     -4.82243     -3.21814     -7.98235         0.000270      0.000000      0.000484
     -0.00184     -3.21814     -5.59545        -0.002927      0.000000     -0.001726
     -4.82044     -1.07271    -10.35639         0.002927      0.000000      0.001726
 -----------------------------------------------------------------------------------
    total drift:                               -0.000000     -0.000000     -0.000000
```

The table follows the longest of each kind of bond that the unstrained crystal has, which are the contacts within 1.2 times an atom's nearest distance and under 1 Å longer than the sum of the covalent radii. Together, the steps are:

| strain (%) | stress (GPa) | energy (meV/atom) | volume (Å³/atom) | space group | longest Ga–Ga (Å) | longest Ga–Lu (Å) | longest Ga–W (Å) | longest Lu–Lu (Å) | longest Lu–W (Å) | longest W–W (Å) |
| --- | --- | --- | --- | --- | --- | --- | --- | --- | --- | --- |
| 0.00 | -0.084 | 0.00 | 17.115 | P21/m | 2.699 | 2.966 | 2.846 | 3.286 | 3.161 | 3.286 |
| 3.00 | 6.544 | 10.87 | 17.406 | P21/m | 2.689 | 3.057 | 2.864 | 3.267 | 3.260 | 3.270 |
| 6.09 | 11.483 | 40.68 | 17.722 | P21/m | 2.686 | 3.158 | 2.880 | 3.252 | 3.366 | 3.257 |
| 9.27 | 14.009 | 83.40 | 18.026 | P21/m | 2.805 | 3.256 | 2.894 | 3.237 | 3.489 | 3.240 |
| 12.55 | 13.539 | 130.90 | 18.345 | P21/m | 2.980 | 3.447 | 2.896 | 3.217 | 3.508 | 3.218 |

In the relaxed steps the other five stresses stay within 0.021 GPa of the unstrained cell's. The first step's rise in stress over its strain is 220.9 GPa, where the elastic tensor, calculated separately, gives 250.0 for a very small one. The work of a step is the mean of stress times volume at its two ends, times its logarithmic strain, summed over the components. Up to step 3 that comes to 82.0 meV per atom, against a rise in energy of 83.4.

The highest stress is 14.01 GPa, at step 3, so the peak lies at a strain between 6.1 and 12.6%. If the curve bends downwards, no step rises by more than the one before it, so the peak is at most 2 × 14.009 − 11.483 = 16.54 GPa. The strength is then 14.01 to 16.54 GPa. At step 4 the bond that has stretched most in proportion, which need not be the longest, is Ga–Ga, from 2.50 Å at rest to 2.98.

### The pull along [0 1 0]

In Cartesian axes the pull is along (0.00, 1.00, 0.00). Each step adds a strain of 3% to the last cell.

Step 1:

```
point 1
DAV:  29    -0.880262642320E+03    0.77630E-06   -0.15427E-07 14025   0.228E-03
   1 F= -.88026264E+03 E0= -.88026264E+03  d E =0.000000E+00
  in kB      -0.14813   -77.73740    -6.96899     0.00000     0.00000     0.17350
  largest force 122.8 meV/Å
point 2
DAV:  15    -0.880267628732E+03   -0.82873E-07   -0.28851E-07 14025   0.541E-03
   1 F= -.88026763E+03 E0= -.88026763E+03  d E =0.000000E+00
  in kB      -8.24835   -81.16958    -5.69703     0.00000     0.00000    -0.02562
  largest force 15.5 meV/Å
point 3
DAV:  11    -0.880267886148E+03   -0.68921E-06   -0.12463E-06 14880   0.412E-03
   1 F= -.88026789E+03 E0= -.88026789E+03  d E =0.000000E+00
  in kB      -6.95483   -81.06406    -6.99145     0.00000     0.00000    -0.02214
  largest force 3.5 meV/Å
```

The last point's cell, positions and forces are:

```
  volume of cell :      416.58
      direct lattice vectors                 reciprocal lattice vectors
    -0.000000000 -4.545765300 -0.000000000    -0.000000000 -0.219984961  0.000000000
    -6.512358876  0.000000000 -0.000641238    -0.153552438  0.000000000 -0.017809970
     1.632142223 -0.000000000-14.071860482     0.000006997  0.000000000 -0.071062997

 POSITION                                       TOTAL-FORCE (eV/Angst)
 -----------------------------------------------------------------------------------
     -3.27566     -1.13644     -2.98455        -0.000010     -0.000000      0.000184
     -1.91061     -3.40932    -13.56043         0.000156     -0.000000      0.000238
     -1.60455     -3.40932    -11.08795         0.000010      0.000000     -0.000184
     -2.96961     -1.13644     -0.51207        -0.000156     -0.000000     -0.000238
      0.02266     -1.13644     -2.98398         0.000127     -0.000000      0.000201
     -4.59442     -3.40932    -13.56177         0.000471      0.000000      0.000331
     -4.90288     -3.40932    -11.08852        -0.000127     -0.000000     -0.000201
     -0.28580     -1.13644     -0.51073        -0.000471     -0.000000     -0.000331
     -4.88413     -3.40932     -2.11499        -0.000080      0.000000     -0.003456
     -3.25408     -1.13644    -11.97194         0.000167     -0.000000      0.002055
     -1.62614     -3.40932     -2.10056        -0.000167      0.000000     -0.002055
      0.00391     -1.13644    -11.95751         0.000080      0.000000      0.003456
     -3.25147     -1.13644     -7.06806        -0.000687      0.000000     -0.000359
     -1.62709     -1.13644     -4.94496         0.000169      0.000000     -0.001650
     -3.25312     -3.40932     -9.12754        -0.000169     -0.000000      0.001650
     -1.62874     -3.40932     -7.00445         0.000687     -0.000000      0.000359
     -3.25409     -3.40932     -4.77778        -0.000608      0.000000     -0.000773
     -1.62612     -1.13644     -9.29472         0.000608     -0.000000      0.000773
     -0.00056     -1.13644     -7.06903         0.000562     -0.000000     -0.000238
     -4.88234     -1.13644     -4.95614        -0.000187     -0.000000      0.000200
      0.00212     -3.40932     -9.11637         0.000187     -0.000000     -0.000200
     -4.87966     -3.40932     -7.00347        -0.000562     -0.000000      0.000238
      0.00144     -3.40932     -4.77754         0.000605      0.000000     -0.000419
     -4.88166     -1.13644     -9.29496        -0.000605      0.000000      0.000419
 -----------------------------------------------------------------------------------
    total drift:                                0.000000     -0.000000      0.000000
```

Step 2:

```
point 1
DAV:  21    -0.879419208269E+03   -0.95373E-06   -0.42403E-06 24975   0.129E-02
   1 F= -.87941921E+03 E0= -.87941921E+03  d E =0.000000E+00
  in kB      -0.51510  -147.75424    -4.97326     0.00000     0.00000     0.04067
  largest force 65.6 meV/Å
point 2
DAV:  12    -0.879422197397E+03    0.93470E-06   -0.46784E-06 19020   0.592E-03
   1 F= -.87942220E+03 E0= -.87942220E+03  d E =0.000000E+00
  in kB      -8.23901  -150.34171    -6.35767     0.00000     0.00000    -0.03588
  largest force 7.8 meV/Å
point 3
DAV:  11    -0.879422415642E+03    0.59750E-07   -0.25986E-07 14025   0.453E-03
   1 F= -.87942242E+03 E0= -.87942242E+03  d E =0.000000E+00
  in kB      -6.72361  -150.12845    -6.65578     0.00000     0.00000    -0.01603
  largest force 2.1 meV/Å
```

The last point's cell, positions and forces are:

```
  volume of cell :      423.29
      direct lattice vectors                 reciprocal lattice vectors
     0.000000000 -4.682138300  0.000000000     0.000000000 -0.213577630  0.000000000
    -6.462578328 -0.000000000 -0.000867286    -0.154734599 -0.000000000 -0.017910136
     1.619166599  0.000000000-13.988787796     0.000009593  0.000000000 -0.071484712

 POSITION                                       TOTAL-FORCE (eV/Angst)
 -----------------------------------------------------------------------------------
     -3.25158     -1.17053     -2.96039        -0.000140      0.000000     -0.000388
     -1.89124     -3.51160    -13.49824         0.000517     -0.000000     -0.000081
     -1.59183     -3.51160    -11.02926         0.000140      0.000000      0.000388
     -2.95218     -1.17053     -0.49142        -0.000517      0.000000      0.000081
      0.02222     -1.17053     -2.95970         0.000222      0.000000     -0.000432
     -4.56524     -3.51160    -13.49925        -0.000377     -0.000000     -0.000107
     -4.86563     -3.51160    -11.02996        -0.000222     -0.000000      0.000432
     -0.27817     -1.17053     -0.49041         0.000377     -0.000000      0.000107
     -4.84731     -3.51160     -2.12291         0.000150     -0.000000      0.000414
     -3.22892     -1.17053    -11.89776        -0.000812     -0.000000      0.001721
     -1.61449     -3.51160     -2.09190         0.000812     -0.000000     -0.001721
      0.00390     -1.17053    -11.86674        -0.000150     -0.000000     -0.000414
     -3.22700     -1.17053     -7.03898         0.000033      0.000000     -0.000330
     -1.61504     -1.17053     -4.93239        -0.000125     -0.000000     -0.002072
     -3.22837     -3.51160     -9.05727         0.000125     -0.000000      0.002072
     -1.61641     -3.51160     -6.95067        -0.000033      0.000000      0.000330
     -3.22805     -3.51160     -4.75389        -0.000061      0.000000      0.000280
     -1.61536     -1.17053     -9.23577         0.000061      0.000000     -0.000280
     -0.00068     -1.17053     -7.03992        -0.000247     -0.000000     -0.000290
     -4.84561     -1.17053     -4.94499        -0.000150      0.000000     -0.001966
      0.00220     -3.51160     -9.04467         0.000150      0.000000      0.001966
     -4.84273     -3.51160     -6.94973         0.000247      0.000000      0.000290
     -0.00020     -3.51160     -4.75369         0.000298      0.000000      0.000323
     -4.84321     -1.17053     -9.23597        -0.000298      0.000000     -0.000323
 -----------------------------------------------------------------------------------
    total drift:                                0.000000     -0.000000      0.000000
```

Step 3:

```
point 1
DAV:  73    -0.878037549061E+03    0.93644E-06   -0.83453E-06 29025   0.123E-02
   1 F= -.87803755E+03 E0= -.87803755E+03  d E =0.000000E+00
  in kB       0.97191  -210.23759    -4.24050     0.00000     0.00000     0.06603
  largest force 50.1 meV/Å
point 2
DAV:  14    -0.878041958885E+03   -0.59129E-06   -0.20588E-07 14025   0.334E-03
   1 F= -.87804196E+03 E0= -.87804196E+03  d E =0.000000E+00
  in kB      -7.83268  -212.75686    -5.82477     0.00000     0.00000    -0.03184
  largest force 11.6 meV/Å
point 3
DAV:  10    -0.878042069498E+03    0.45134E-06   -0.65080E-07 14025   0.433E-03
   1 F= -.87804207E+03 E0= -.87804207E+03  d E =0.000000E+00
  in kB      -6.70350  -212.77132    -6.63582     0.00000     0.00000    -0.01255
  largest force 2.1 meV/Å
```

The last point's cell, positions and forces are:

```
  volume of cell :      431.02
      direct lattice vectors                 reciprocal lattice vectors
     0.000000000 -4.822602400  0.000000000     0.000000000 -0.207356924  0.000000000
    -6.422363274 -0.000000000 -0.001117754    -0.155702790 -0.000000000 -0.017997748
     1.608535934  0.000000000-13.915826404     0.000012506  0.000000000 -0.071859181

 POSITION                                       TOTAL-FORCE (eV/Angst)
 -----------------------------------------------------------------------------------
     -3.23298     -1.20565     -2.93751        -0.000067     -0.000000     -0.000265
     -1.87307     -3.61695    -13.44635         0.000315     -0.000000     -0.000062
     -1.58085     -3.61695    -10.97943         0.000067     -0.000000      0.000265
     -2.94075     -1.20565     -0.47060        -0.000315     -0.000000      0.000062
      0.02271     -1.20565     -2.93673         0.000075      0.000000     -0.000261
     -4.54434     -3.61695    -13.44703        -0.000332     -0.000000     -0.000039
     -4.83653     -3.61695    -10.98021        -0.000075     -0.000000      0.000261
     -0.26949     -1.20565     -0.46992         0.000332      0.000000      0.000039
     -4.81762     -3.61695     -2.12937         0.000029     -0.000000     -0.000861
     -3.20852     -1.20565    -11.82986         0.000218      0.000000      0.000595
     -1.60531     -3.61695     -2.08709        -0.000218     -0.000000     -0.000595
      0.00379     -1.20565    -11.78758        -0.000029      0.000000      0.000861
     -3.20722     -1.20565     -7.01625        -0.000172      0.000000     -0.002062
     -1.60514     -1.20565     -4.92241        -0.000275      0.000000     -0.000799
     -3.20869     -3.61695     -8.99453         0.000275      0.000000      0.000799
     -1.60661     -3.61695     -6.90069         0.000172      0.000000      0.002062
     -3.20708     -3.61695     -4.73281        -0.000389      0.000000      0.000810
     -1.60675     -1.20565     -9.18413         0.000389     -0.000000     -0.000810
     -0.00086     -1.20565     -7.01693         0.000058      0.000000     -0.001597
     -4.81596     -1.20565     -4.93690         0.000100     -0.000000     -0.000463
      0.00213     -3.61695     -8.98005        -0.000100      0.000000      0.000463
     -4.81297     -3.61695     -6.90002        -0.000058     -0.000000      0.001597
     -0.00191     -3.61695     -4.73303         0.000377     -0.000000      0.000890
     -4.81192     -1.20565     -9.18392        -0.000377      0.000000     -0.000890
 -----------------------------------------------------------------------------------
    total drift:                               -0.000000     -0.000000     -0.000000
```

Step 4:

```
point 1
DAV:  60    -0.876188327779E+03   -0.88444E-06   -0.14451E-07 13935   0.157E-03
   1 F= -.87618833E+03 E0= -.87618833E+03  d E =0.000000E+00
  in kB      -4.39966  -259.37182    -6.18078     0.00000     0.00000     0.09709
  largest force 52.4 meV/Å
point 2
DAV:  14    -0.876189873371E+03   -0.37448E-06   -0.18432E-07 14025   0.359E-03
   1 F= -.87618987E+03 E0= -.87618987E+03  d E =0.000000E+00
  in kB      -6.48575  -260.30338    -6.05458     0.00000     0.00000    -0.02064
  largest force 8.9 meV/Å
```

The last point's cell, positions and forces are:

```
  volume of cell :      439.04
      direct lattice vectors                 reciprocal lattice vectors
    -0.000000000 -4.967280500 -0.000000000    -0.000000000 -0.201317401  0.000000000
    -6.376469041  0.000000000 -0.001334146    -0.156822827  0.000000000 -0.018063600
     1.596558492 -0.000000000-13.860848432     0.000015095  0.000000000 -0.072143917

 POSITION                                       TOTAL-FORCE (eV/Angst)
 -----------------------------------------------------------------------------------
     -3.21095     -1.24182     -2.91815        -0.000542      0.000000     -0.000939
     -1.84940     -3.72546    -13.40975         0.002626     -0.000000      0.001855
     -1.56896     -3.72546    -10.94404         0.000542      0.000000      0.000939
     -2.93051     -1.24182     -0.45243        -0.002626      0.000000     -0.001855
      0.02317     -1.24182     -2.91747         0.001193     -0.000000     -0.000511
     -4.52340     -3.72546    -13.41032        -0.003579      0.000000      0.000173
     -4.80308     -3.72546    -10.94471        -0.001193     -0.000000      0.000511
     -0.25651     -1.24182     -0.45186         0.003579      0.000000     -0.000173
     -4.78283     -3.72546     -2.13408        -0.002057      0.000000      0.000853
     -3.18564     -1.24182    -11.77722        -0.001772     -0.000000     -0.000027
     -1.59427     -3.72546     -2.08497         0.001772      0.000000      0.000027
      0.00292     -1.24182    -11.72810         0.002057     -0.000000     -0.000853
     -3.18474     -1.24182     -7.00515         0.003633     -0.000000      0.005661
     -1.59363     -1.24182     -4.92133         0.001075     -0.000000      0.008827
     -3.18628     -3.72546     -8.94086        -0.001075     -0.000000     -0.008827
     -1.59517     -3.72546     -6.85704        -0.003633      0.000000     -0.005661
     -3.18332     -3.72546     -4.71645        -0.000953     -0.000000      0.001672
     -1.59659     -1.24182     -9.14573         0.000953     -0.000000     -0.001672
     -0.00034     -1.24182     -7.00412        -0.004943     -0.000000     -0.000145
     -4.78191     -1.24182     -4.93683         0.000602      0.000000      0.004270
      0.00200     -3.72546     -8.92535        -0.000602     -0.000000     -0.004270
     -4.77957     -3.72546     -6.85806         0.004943     -0.000000      0.000145
     -0.00315     -3.72546     -4.71711         0.000974     -0.000000      0.003458
     -4.77676     -1.24182     -9.14507        -0.000974     -0.000000     -0.003458
 -----------------------------------------------------------------------------------
    total drift:                               -0.000000     -0.000000     -0.000000
```

Step 5:

```
point 1
DAV:  35    -0.873976335904E+03    0.65079E-06   -0.14185E-07 14025   0.319E-03
   1 F= -.87397634E+03 E0= -.87397634E+03  d E =0.000000E+00
  in kB      -9.76975  -292.85052    -7.43020     0.00000     0.00000     0.00330
  largest force 86.9 meV/Å
point 2
DAV:  10    -0.873977724116E+03   -0.45281E-06   -0.28999E-06 20805   0.945E-03
   1 F= -.87397772E+03 E0= -.87397772E+03  d E =0.000000E+00
  in kB      -7.16563  -291.48218    -6.65010     0.00000     0.00000    -0.03127
  largest force 7.7 meV/Å
point 3
DAV:  12    -0.873977634038E+03    0.37343E-06   -0.20549E-07 14025   0.239E-03
   1 F= -.87397763E+03 E0= -.87397763E+03  d E =0.000000E+00
  in kB      -5.88905  -291.03145    -5.91327     0.00000     0.00000    -0.02733
  largest force 3.4 meV/Å
point 4
DAV:  10    -0.873977690509E+03   -0.29916E-06   -0.23639E-07 13755   0.227E-03
   1 F= -.87397769E+03 E0= -.87397769E+03  d E =0.000000E+00
  in kB      -6.18187  -291.03007    -6.03913     0.00000     0.00000    -0.01772
  largest force 0.6 meV/Å
```

The last point's cell, positions and forces are:

```
  volume of cell :      446.85
      direct lattice vectors                 reciprocal lattice vectors
     0.000000000 -5.116298900  0.000000000     0.000000000 -0.195453788  0.000000000
    -6.313034484 -0.000000000 -0.001046845    -0.158399427 -0.000000000 -0.018105339
     1.581294373  0.000000000-13.834378870     0.000011986  0.000000000 -0.072282323

 POSITION                                       TOTAL-FORCE (eV/Angst)
 -----------------------------------------------------------------------------------
     -3.18077     -1.27907     -2.90364        -0.000193     -0.000000      0.000047
     -1.80848     -3.83722    -13.39751        -0.000131      0.000000     -0.000128
     -1.55097     -3.83722    -10.93179         0.000193     -0.000000     -0.000047
     -2.92326     -1.27907     -0.43791         0.000131      0.000000      0.000128
      0.02531     -1.27907     -2.90268        -0.000116     -0.000000      0.000095
     -4.49824     -3.83722    -13.39806         0.000100      0.000000      0.000044
     -4.75705     -3.83722    -10.93274         0.000116     -0.000000     -0.000095
     -0.23350     -1.27907     -0.43737        -0.000100      0.000000     -0.000044
     -4.73496     -3.83722     -2.13460        -0.000006      0.000000      0.000097
     -3.15393     -1.27907    -11.75133         0.000021     -0.000000      0.000361
     -1.57781     -3.83722     -2.08409        -0.000021     -0.000000     -0.000361
      0.00322     -1.27907    -11.70083         0.000006      0.000000     -0.000097
     -3.15209     -1.27907     -7.00884         0.000326     -0.000000     -0.000176
     -1.57707     -1.27907     -4.92912        -0.000134      0.000000      0.000125
     -3.15467     -3.83722     -8.90631         0.000134      0.000000     -0.000125
     -1.57965     -3.83722     -6.82659        -0.000326      0.000000      0.000176
     -3.15025     -3.83722     -4.70650         0.000141      0.000000      0.000458
     -1.58149     -1.27907     -9.12893        -0.000141      0.000000     -0.000458
     -0.00064     -1.27907     -7.00940         0.000556     -0.000000     -0.000132
     -4.73462     -1.27907     -4.94508        -0.000162      0.000000     -0.000048
      0.00288     -3.83722     -8.89035         0.000162     -0.000000      0.000048
     -4.73110     -3.83722     -6.82602        -0.000556     -0.000000      0.000132
     -0.00356     -3.83722     -4.70838         0.000222     -0.000000      0.000377
     -4.72818     -1.27907     -9.12704        -0.000222     -0.000000     -0.000377
 -----------------------------------------------------------------------------------
    total drift:                               -0.000000     -0.000000      0.000000
```

Step 6:

```
point 1
DAV:  23    -0.871473553447E+03    0.50408E-07   -0.48786E-06 20625   0.902E-03
   1 F= -.87147355E+03 E0= -.87147355E+03  d E =0.000000E+00
  in kB      -6.45234  -319.69885    -1.00623     0.00000     0.00000    -0.05481
  largest force 84.1 meV/Å
point 2
DAV:  14    -0.871475774415E+03   -0.26569E-06   -0.20295E-07 14025   0.335E-03
   1 F= -.87147577E+03 E0= -.87147577E+03  d E =0.000000E+00
  in kB      -7.63944  -320.42050    -8.89679     0.00000     0.00000     0.02645
  largest force 29.1 meV/Å
point 3
DAV:  12    -0.871476249481E+03    0.65385E-06   -0.36285E-07 14025   0.429E-03
   1 F= -.87147625E+03 E0= -.87147625E+03  d E =0.000000E+00
  in kB      -6.67314  -320.29833    -7.01024     0.00000     0.00000    -0.01654
  largest force 5.4 meV/Å
point 4
DAV:  10    -0.871476266363E+03    0.17694E-06   -0.64515E-07 14355   0.411E-03
   1 F= -.87147627E+03 E0= -.87147627E+03  d E =0.000000E+00
  in kB      -6.29294  -320.27761    -6.13085     0.00000     0.00000    -0.01462
  largest force 1.2 meV/Å
```

The last point's cell, positions and forces are:

```
  volume of cell :      455.38
      direct lattice vectors                 reciprocal lattice vectors
     0.000000000 -5.269787900  0.000000000     0.000000000 -0.189760958  0.000000000
    -6.243066394 -0.000000000 -0.001086087    -0.160174549 -0.000000000 -0.018095350
     1.563679240  0.000000000-13.841214291     0.000012569  0.000000000 -0.072246576

 POSITION                                       TOTAL-FORCE (eV/Angst)
 -----------------------------------------------------------------------------------
     -3.14811     -1.31745     -2.89165         0.000071     -0.000000     -0.000179
     -1.76621     -3.95234    -13.41520         0.000020      0.000000      0.000072
     -1.53128     -3.95234    -10.95065        -0.000071      0.000000      0.000179
     -2.91317     -1.31745     -0.42710        -0.000020     -0.000000     -0.000072
      0.02640     -1.31745     -2.89123        -0.000000     -0.000000     -0.000070
     -4.47167     -3.95234    -13.41525         0.000281      0.000000      0.000019
     -4.70579     -3.95234    -10.95107         0.000000      0.000000      0.000070
     -0.20772     -1.31745     -0.42705        -0.000281     -0.000000     -0.000019
     -4.68332     -3.95234     -2.13707         0.000009     -0.000000     -0.000018
     -3.11843     -1.31745    -11.75133         0.000100      0.000000      0.000121
     -1.56096     -3.95234     -2.09097        -0.000100     -0.000000     -0.000121
      0.00393     -1.31745    -11.70523        -0.000009     -0.000000      0.000018
     -3.11680     -1.31745     -7.02511        -0.000005      0.000000      0.000682
     -1.55996     -1.31745     -4.94097        -0.000069      0.000000      0.000851
     -3.11943     -3.95234     -8.90133         0.000069      0.000000     -0.000851
     -1.56258     -3.95234     -6.81719         0.000005      0.000000     -0.000682
     -3.11515     -3.95234     -4.70616         0.000047      0.000000     -0.000491
     -1.56423     -1.31745     -9.13614        -0.000047     -0.000000      0.000491
     -0.00069     -1.31745     -7.02551         0.000256      0.000000      0.000252
     -4.68200     -1.31745     -4.95832         0.000045      0.000000      0.001189
      0.00261     -3.95234     -8.88398        -0.000045     -0.000000     -0.001189
     -4.67870     -3.95234     -6.81679        -0.000256      0.000000     -0.000252
     -0.00321     -3.95234     -4.70796        -0.000061      0.000000     -0.000358
     -4.67617     -1.31745     -9.13434         0.000061      0.000000      0.000358
 -----------------------------------------------------------------------------------
    total drift:                                0.000000     -0.000000     -0.000000
```

Step 7:

```
point 1
DAV:  32    -0.868729417243E+03    0.32167E-06   -0.23609E-07 14025   0.203E-03
   1 F= -.86872942E+03 E0= -.86872942E+03  d E =0.000000E+00
  in kB      -5.66004  -337.61439    -5.13524     0.00000     0.00000    -0.04719
  largest force 83.9 meV/Å
point 2
DAV:  13    -0.868731925384E+03    0.10406E-05   -0.37716E-07 14025   0.529E-03
   1 F= -.86873193E+03 E0= -.86873193E+03  d E =0.000000E+00
  in kB      -6.15619  -337.02743    -6.16856     0.00000     0.00000    -0.00922
  largest force 8.0 meV/Å
```

The last point's cell, positions and forces are:

```
  volume of cell :      464.33
      direct lattice vectors                 reciprocal lattice vectors
    -0.000000000 -5.427881500 -0.000000000     0.000000000 -0.184233941  0.000000000
    -6.174522369 -0.000000000 -0.000825752    -0.161953428  0.000000000 -0.018085047
     1.547093915  0.000000000-13.854382539     0.000009653  0.000000000 -0.072178249

 POSITION                                       TOTAL-FORCE (eV/Angst)
 -----------------------------------------------------------------------------------
     -3.11343     -1.35697     -2.87605         0.001159      0.000000      0.002359
     -1.71485     -4.07091    -13.44272         0.007840      0.000000     -0.001629
     -1.51400     -4.07091    -10.97915        -0.001159      0.000000     -0.002359
     -2.91258     -1.35697     -0.41249        -0.007840     -0.000000      0.001629
      0.02618     -1.35697     -2.87608        -0.001807     -0.000000      0.001592
     -4.45129     -4.07091    -13.44225        -0.007071      0.000000     -0.001771
     -4.65361     -4.07091    -10.97913         0.001807      0.000000     -0.001592
     -0.17614     -1.35697     -0.41296         0.007071     -0.000000      0.001771
     -4.63165     -4.07091     -2.14690        -0.000581     -0.000000     -0.004619
     -3.08395     -1.35697    -11.74851        -0.000126     -0.000000     -0.001255
     -1.54348     -4.07091     -2.10670         0.000126      0.000000      0.001255
      0.00422     -1.35697    -11.70831         0.000581     -0.000000      0.004619
     -3.08185     -1.35697     -7.03768        -0.000279      0.000000      0.001412
     -1.54255     -1.35697     -4.94720        -0.000835      0.000000     -0.007254
     -3.08488     -4.07091     -8.90801         0.000835     -0.000000      0.007254
     -1.54558     -4.07091     -6.81753         0.000279     -0.000000     -0.001412
     -3.08001     -4.07091     -4.71333         0.001330     -0.000000     -0.003565
     -1.54742     -1.35697     -9.14188        -0.001330      0.000000      0.003565
      0.00012     -1.35697     -7.03900         0.001935      0.000000      0.001997
     -4.63003     -1.35697     -4.96482         0.000376      0.000000     -0.007657
      0.00261     -4.07091     -8.89039        -0.000376      0.000000      0.007657
     -4.62755     -4.07091     -6.81621        -0.001935     -0.000000     -0.001997
     -0.00343     -4.07091     -4.71687         0.000121     -0.000000     -0.001451
     -4.62399     -1.35697     -9.13834        -0.000121      0.000000      0.001451
 -----------------------------------------------------------------------------------
    total drift:                               -0.000000     -0.000000      0.000000
```

Step 8:

```
point 1
DAV:  34    -0.865870469200E+03   -0.27276E-06   -0.28471E-07 14025   0.386E-03
   1 F= -.86587047E+03 E0= -.86587047E+03  d E =0.000000E+00
  in kB     -10.24938  -339.45813    -5.57188     0.00000     0.00000     0.29035
  largest force 141.6 meV/Å
point 2
DAV:  15    -0.865886307559E+03    0.93397E-06   -0.37623E-07 14025   0.467E-03
   1 F= -.86588631E+03 E0= -.86588631E+03  d E =0.000000E+00
  in kB      -6.23971  -335.77510    -6.21429     0.00000     0.00000     0.03167
  largest force 56.8 meV/Å
point 3
DAV:  15    -0.865891648354E+03    0.49475E-06   -0.22380E-07 14025   0.500E-03
   1 F= -.86589165E+03 E0= -.86589165E+03  d E =0.000000E+00
  in kB      -4.12919  -333.82317    -5.52485     0.00000     0.00000    -0.15262
  largest force 30.7 meV/Å
point 4
DAV:  17    -0.865893521681E+03   -0.10178E-06   -0.87784E-07 14025   0.573E-03
   1 F= -.86589352E+03 E0= -.86589352E+03  d E =0.000000E+00
  in kB      -5.08999  -333.62868    -5.96688     0.00000     0.00000    -0.03774
  largest force 14.7 meV/Å
point 5
DAV:  14    -0.865893979089E+03    0.96683E-07   -0.51801E-07 14370   0.606E-03
   1 F= -.86589398E+03 E0= -.86589398E+03  d E =0.000000E+00
  in kB      -5.89369  -333.70160    -5.94568     0.00000     0.00000     0.01187
  largest force 9.4 meV/Å
point 6
DAV:   9    -0.865894030533E+03   -0.83832E-06   -0.83401E-06 26085   0.114E-02
   1 F= -.86589403E+03 E0= -.86589403E+03  d E =0.000000E+00
  in kB      -7.81612  -335.38486    -7.56498     0.00000     0.00000     0.00167
  largest force 5.6 meV/Å
point 7
DAV:  13    -0.865894040009E+03    0.50777E-06   -0.16231E-07 14025   0.265E-03
   1 F= -.86589404E+03 E0= -.86589404E+03  d E =0.000000E+00
  in kB      -5.41207  -333.70460    -5.14710     0.00000     0.00000    -0.01516
  largest force 4.5 meV/Å
point 8
DAV:  12    -0.865894107907E+03    0.33411E-07   -0.34924E-07 14025   0.364E-03
   1 F= -.86589411E+03 E0= -.86589411E+03  d E =0.000000E+00
  in kB      -5.67417  -333.65939    -5.54337     0.00000     0.00000     0.00067
  largest force 2.2 meV/Å
point 9
DAV:   6    -0.865894074864E+03    0.56985E-06   -0.47996E-06 21780   0.112E-02
   1 F= -.86589407E+03 E0= -.86589407E+03  d E =0.000000E+00
  in kB      -5.69106  -333.70828    -5.61905     0.00000     0.00000     0.05301
  largest force 1.8 meV/Å
```

The last point's cell, positions and forces are:

```
  volume of cell :      471.78
      direct lattice vectors                 reciprocal lattice vectors
    -0.000000000 -5.590717900  0.000000000    -0.000000000 -0.178867905  0.000000000
    -6.067102591  0.000000000 -0.001664667    -0.164818385  0.000000000 -0.017991966
     1.518274955 -0.000000000-13.908409295     0.000019727 -0.000000000 -0.071896795

 POSITION                                       TOTAL-FORCE (eV/Angst)
 -----------------------------------------------------------------------------------
     -3.03804     -1.39768     -2.86796         0.000080     -0.000000      0.000303
     -1.53760     -4.19304    -13.51245         0.000782     -0.000000      0.000189
     -1.51079     -4.19304    -11.04211        -0.000080     -0.000000     -0.000303
     -3.01122     -1.39768     -0.39762        -0.000782      0.000000     -0.000189
      0.00329     -1.39768     -2.86727        -0.000670     -0.000000     -0.000176
     -4.52690     -4.19304    -13.51296        -0.001823      0.000000     -0.000174
     -4.55211     -4.19304    -11.04280         0.000670      0.000000      0.000176
     -0.02193     -1.39768     -0.39712         0.001823     -0.000000      0.000174
     -4.55110     -4.19304     -2.15349        -0.000797      0.000000     -0.000056
     -3.03172     -1.39768    -11.76280         0.001059     -0.000000      0.001057
     -1.51710     -4.19304     -2.14728        -0.001059      0.000000     -0.001057
      0.00227     -1.39768    -11.75658         0.000797     -0.000000      0.000056
     -3.03074     -1.39768     -7.08059         0.000271      0.000000      0.000059
     -1.51614     -1.39768     -4.97866        -0.000218      0.000000      0.000517
     -3.03269     -4.19304     -8.93141         0.000218     -0.000000     -0.000517
     -1.51808     -4.19304     -6.82949        -0.000271     -0.000000     -0.000059
     -3.03119     -4.19304     -4.73350        -0.000001      0.000000     -0.000011
     -1.51764     -1.39768     -9.17657         0.000001     -0.000000      0.000011
      0.00216     -1.39768     -7.07993         0.000208     -0.000000      0.000551
     -4.54983     -1.39768     -4.98179        -0.000132      0.000000      0.000775
      0.00100     -4.19304     -8.92829         0.000132      0.000000     -0.000775
     -4.55098     -4.19304     -6.83015        -0.000208     -0.000000     -0.000551
      0.00082     -4.19304     -4.73267         0.000214      0.000000      0.000172
     -4.54965     -1.39768     -9.17740        -0.000214      0.000000     -0.000172
 -----------------------------------------------------------------------------------
    total drift:                               -0.000000     -0.000000      0.000000
```

Step 9:

```
point 1
DAV:  35    -0.863000246687E+03   -0.81443E-06   -0.51007E-07 14025   0.489E-03
   1 F= -.86300025E+03 E0= -.86300025E+03  d E =0.000000E+00
  in kB      -4.42454  -332.60936    -3.99406     0.00000     0.00000    -0.20817
  largest force 112.8 meV/Å
point 2
DAV:  19    -0.863002440131E+03   -0.73022E-06   -0.92817E-07 14160   0.168E-02
   1 F= -.86300244E+03 E0= -.86300244E+03  d E =0.000000E+00
  in kB      -8.00126  -331.88933    -7.27958     0.00000     0.00000     0.13493
  largest force 112.2 meV/Å
point 3
DAV:  14    -0.863010016802E+03   -0.11153E-06   -0.48663E-06 22560   0.695E-03
   1 F= -.86301002E+03 E0= -.86301002E+03  d E =0.000000E+00
  in kB      -6.87948  -332.86617    -6.91053     0.00000     0.00000     0.03692
  largest force 6.4 meV/Å
point 4
DAV:  13    -0.863009844925E+03    0.22346E-06   -0.26468E-07 14025   0.340E-03
   1 F= -.86300984E+03 E0= -.86300984E+03  d E =0.000000E+00
  in kB      -4.99631  -331.96895    -4.92519     0.00000     0.00000    -0.04298
  largest force 4.0 meV/Å
point 5
DAV:  11    -0.863009979841E+03   -0.96452E-06   -0.26335E-07 14025   0.297E-03
   1 F= -.86300998E+03 E0= -.86300998E+03  d E =0.000000E+00
  in kB      -5.40629  -331.97321    -5.25537     0.00000     0.00000    -0.03162
  largest force 2.6 meV/Å
point 6
DAV:  11    -0.863010083337E+03   -0.48379E-06   -0.54763E-07 14055   0.734E-03
   1 F= -.86301008E+03 E0= -.86301008E+03  d E =0.000000E+00
  in kB      -6.06353  -331.97878    -5.87568     0.00000     0.00000    -0.00015
  largest force 2.0 meV/Å
```

The last point's cell, positions and forces are:

```
  volume of cell :      481.37
      direct lattice vectors                 reciprocal lattice vectors
    -0.000000000 -5.758439400 -0.000000000    -0.000000000 -0.173658162  0.000000000
    -6.001525096  0.000000000 -0.000899308    -0.166621618  0.000000000 -0.017987416
     1.503647572 -0.000000000-13.928637548     0.000010758  0.000000000 -0.071793370

 POSITION                                       TOTAL-FORCE (eV/Angst)
 -----------------------------------------------------------------------------------
     -3.00025     -1.43961     -2.86586        -0.000221     -0.000000     -0.000299
     -1.49805     -4.31883    -13.53082         0.000212      0.000000     -0.000441
     -1.49762     -4.31883    -11.06368         0.000221     -0.000000      0.000299
     -2.99983     -1.43961     -0.39871        -0.000212      0.000000      0.000441
      0.00097     -1.43961     -2.86542        -0.000538     -0.000000     -0.000398
     -4.49690     -4.31883    -13.53128        -0.001249      0.000000     -0.000393
     -4.49884     -4.31883    -11.06411         0.000538      0.000000      0.000398
     -0.00098     -1.43961     -0.39825         0.001249     -0.000000      0.000393
     -4.50098     -4.31883     -2.15707        -0.000923     -0.000000      0.000898
     -2.99768     -1.43961    -11.77301         0.000842      0.000000     -0.001767
     -1.50020     -4.31883     -2.15652        -0.000842      0.000000      0.001767
      0.00310     -1.43961    -11.77247         0.000923      0.000000     -0.000898
     -2.99721     -1.43961     -7.11172         0.000054      0.000000      0.000334
     -1.49899     -1.43961     -5.00015        -0.000029     -0.000000      0.000097
     -2.99889     -4.31883     -8.92939         0.000029      0.000000     -0.000097
     -1.50067     -4.31883     -6.81782        -0.000054     -0.000000     -0.000334
     -2.99748     -4.31883     -4.73104         0.000451      0.000000     -0.000391
     -1.50040     -1.43961     -9.19850        -0.000451     -0.000000      0.000391
      0.00352     -1.43961     -7.11121        -0.000102     -0.000000      0.000371
     -4.49971     -1.43961     -5.00077        -0.000203     -0.000000      0.000272
      0.00183     -4.31883     -8.92877         0.000203     -0.000000     -0.000272
     -4.50140     -4.31883     -6.81833         0.000102      0.000000     -0.000371
      0.00331     -4.31883     -4.73062        -0.000138     -0.000000     -0.000234
     -4.50119     -1.43961     -9.19891         0.000138      0.000000      0.000234
 -----------------------------------------------------------------------------------
    total drift:                                0.000000     -0.000000     -0.000000
```

Step 10:

```
point 1
DAV:  36    -0.860067349687E+03    0.14245E-05   -0.74590E-06 15675   0.444E-02
   1 F= -.86006735E+03 E0= -.86006735E+03  d E =0.000000E+00
  in kB      -0.58624  -329.47656    -2.81947     0.00000     0.00000     0.12060
  largest force 116.6 meV/Å
point 2
DAV:  20    -0.860052121203E+03    0.17302E-07   -0.87327E-07 14070   0.666E-03
   1 F= -.86005212E+03 E0= -.86005212E+03  d E =0.000000E+00
  in kB     -14.41593  -328.21593    -6.66563     0.00000     0.00000     0.04904
  largest force 204.5 meV/Å
point 3
DAV:  18    -0.860086738431E+03   -0.33699E-06   -0.75553E-07 14310   0.873E-03
   1 F= -.86008674E+03 E0= -.86008674E+03  d E =0.000000E+00
  in kB      -6.42653  -330.36103    -6.30351     0.00000     0.00000    -0.09296
  largest force 29.9 meV/Å
point 4
DAV:  20    -0.860089201039E+03    0.57860E-06   -0.48769E-07 14025   0.630E-03
   1 F= -.86008920E+03 E0= -.86008920E+03  d E =0.000000E+00
  in kB      -6.17113  -330.19625    -5.98248     0.00000     0.00000     0.08738
  largest force 10.1 meV/Å
point 5
DAV:  11    -0.860089252483E+03    0.15827E-06   -0.75809E-07 14340   0.444E-03
   1 F= -.86008925E+03 E0= -.86008925E+03  d E =0.000000E+00
  in kB      -5.55054  -329.86528    -5.35336     0.00000     0.00000    -0.14235
  largest force 3.7 meV/Å
point 6
DAV:  11    -0.860089295615E+03    0.35568E-06   -0.53025E-07 14025   0.419E-03
   1 F= -.86008930E+03 E0= -.86008930E+03  d E =0.000000E+00
  in kB      -5.61607  -329.79361    -5.44833     0.00000     0.00000     0.00696
  largest force 2.7 meV/Å
```

The last point's cell, positions and forces are:

```
  volume of cell :      491.72
      direct lattice vectors                 reciprocal lattice vectors
     0.000000000 -5.931192600 -0.000000000     0.000000000 -0.168600156  0.000000000
    -5.947930404 -0.000000000 -0.001314982    -0.168121735  0.000000000 -0.017963391
     1.489244170  0.000000000-13.938031518     0.000015861  0.000000000 -0.071744448

 POSITION                                       TOTAL-FORCE (eV/Angst)
 -----------------------------------------------------------------------------------
     -2.97410     -1.48280     -2.87370        -0.000435     -0.000000     -0.000220
     -1.48464     -4.44839    -13.53158        -0.001362     -0.000000     -0.000271
     -1.48458     -4.44839    -11.06565         0.000435     -0.000000      0.000220
     -2.97404     -1.48280     -0.40777         0.001362      0.000000      0.000271
     -0.00012     -1.48280     -2.87303        -0.000435      0.000000     -0.000220
     -4.45856     -4.44839    -13.53224        -0.001362      0.000000     -0.000271
     -4.45857     -4.44839    -11.06632         0.000435     -0.000000      0.000220
     -0.00013     -1.48280     -0.40710         0.001362      0.000000      0.000271
     -4.46073     -4.44839     -2.15495        -0.001595      0.000000      0.002130
     -2.97192     -1.48280    -11.78506         0.001595     -0.000000     -0.002130
     -1.48676     -4.44839     -2.15428        -0.001595     -0.000000      0.002130
      0.00205     -1.48280    -11.78439         0.001595     -0.000000     -0.002130
     -2.97106     -1.48280     -7.14832         0.000214      0.000000      0.000031
     -1.48568     -1.48280     -5.02583        -0.001371     -0.000000     -0.000615
     -2.97301     -4.44839     -8.91351         0.001371      0.000000      0.000615
     -1.48762     -4.44839     -6.79102        -0.000214      0.000000     -0.000031
     -2.97115     -4.44839     -4.71147        -0.000696      0.000000      0.000518
     -1.48754     -1.48280     -9.22787         0.000696     -0.000000     -0.000518
      0.00290     -1.48280     -7.14769         0.000214      0.000000      0.000031
     -4.45967     -1.48280     -5.02650        -0.001371      0.000000     -0.000615
      0.00098     -4.44839     -8.91285         0.001371      0.000000      0.000615
     -4.46159     -4.44839     -6.79166        -0.000214      0.000000     -0.000031
      0.00282     -4.44839     -4.71080        -0.000696      0.000000      0.000518
     -4.46151     -1.48280     -9.22854         0.000696      0.000000     -0.000518
 -----------------------------------------------------------------------------------
    total drift:                                0.000000     -0.000000      0.000000
```

The table follows the longest of each kind of bond that the unstrained crystal has, which are the contacts within 1.2 times an atom's nearest distance and under 1 Å longer than the sum of the covalent radii. Together, the steps are:

| strain (%) | stress (GPa) | energy (meV/atom) | volume (Å³/atom) | space group | longest Ga–Ga (Å) | longest Ga–Lu (Å) | longest Ga–W (Å) | longest Lu–Lu (Å) | longest Lu–W (Å) | longest W–W (Å) |
| --- | --- | --- | --- | --- | --- | --- | --- | --- | --- | --- |
| 0.00 | -0.080 | 0.00 | 17.115 | P21/m | 2.699 | 2.966 | 2.846 | 3.286 | 3.161 | 3.286 |
| 3.00 | 7.357 | 11.95 | 17.358 | P21/m | 2.684 | 2.949 | 2.895 | 3.258 | 3.133 | 3.257 |
| 6.09 | 14.275 | 47.18 | 17.637 | P21/m | 2.674 | 2.986 | 2.949 | 3.233 | 3.113 | 3.272 |
| 9.27 | 20.553 | 104.69 | 17.959 | P21/m | 2.671 | 3.031 | 3.007 | 3.213 | 3.094 | 3.321 |
| 12.55 | 25.319 | 181.87 | 18.293 | P21/m | 2.693 | 3.079 | 3.067 | 3.189 | 3.076 | 3.377 |
| 15.93 | 28.404 | 274.04 | 18.619 | P21/m | 2.744 | 3.128 | 3.131 | 3.158 | 3.060 | 3.442 |
| 19.41 | 31.342 | 378.27 | 18.974 | P21/m | 2.801 | 3.178 | 3.201 | 3.123 | 3.046 | 3.510 |
| 22.99 | 33.030 | 492.62 | 19.347 | P21/m | 2.859 | 3.228 | 3.279 | 3.088 | 3.031 | 3.573 |
| 26.68 | 32.709 | 610.86 | 19.657 | P21/m | 2.989 | 3.263 | 3.361 | 3.034 | 2.998 | 3.650 |
| 30.48 | 32.549 | 731.03 | 20.057 | Cmcm | 2.999 | 3.324 | 3.431 | 3.001 | 2.981 | 3.736 |
| 34.39 | 32.344 | 852.72 | 20.488 | Cmcm | 3.075 | 3.395 | 3.489 | 2.974 | 2.959 | 3.838 |

In the relaxed steps the other five stresses stay within 0.033 GPa of the unstrained cell's. The first step's rise in stress over its strain is 247.9 GPa, where the elastic tensor, calculated separately, gives 255.5 for a very small one. The work of a step is the mean of stress times volume at its two ends, times its logarithmic strain, summed over the components. Up to step 7 that comes to 490.3 meV per atom, against a rise in energy of 492.6.

The highest stress is 33.03 GPa, at step 7, so the peak lies at a strain between 19.4 and 26.7%. If the curve bends downwards, no step rises by more than the one before it, so the peak is at most 2 × 33.030 − 31.342 = 34.72 GPa. The strength is then 33.03 to 34.72 GPa. At step 8 the bond that has stretched most in proportion, which need not be the longest, is Ga–W, from 2.85 Å at rest to 3.36. By the last relaxed step a new bond has formed, Ga–Ga, from 3.87 Å at rest to 2.97, so the structure is rearranging and not only stretching. A contact that was no bond at rest counts as a new one once it comes from beyond 1.25 to within 1.15 times its atom's nearest distance at rest, or from beyond 1.5 to within 1.2, if it is then under 1 Å longer than the sum of the covalent radii.

### The pull along [1 0 0]

In Cartesian axes the pull is along (1.00, 0.00, 0.00). Each step adds a strain of 3% to the last cell. At step 4 the stress fell when the relaxation started from the guess, so that run is set aside, and from that step on the listings are of runs without one.

Step 1:

```
point 1
DAV:  28    -0.880281294406E+03   -0.41618E-06   -0.52563E-07 14040   0.278E-03
   1 F= -.88028129E+03 E0= -.88028129E+03  d E =0.000000E+00
  in kB     -71.58036    -2.39118     1.48238     0.00000     0.00000    -0.00050
  largest force 82.3 meV/Å
point 2
DAV:  11    -0.880285798079E+03    0.46674E-06   -0.31749E-06 19350   0.626E-03
   1 F= -.88028580E+03 E0= -.88028580E+03  d E =0.000000E+00
  in kB     -75.05396    -6.47572    -6.76571     0.00000     0.00000    -0.01665
  largest force 16.0 meV/Å
point 3
DAV:  10    -0.880285825973E+03    0.11484E-05   -0.38535E-07 14025   0.503E-03
   1 F= -.88028583E+03 E0= -.88028583E+03  d E =0.000000E+00
  in kB     -75.58014    -7.19430    -7.08701     0.00000     0.00000    -0.01257
  largest force 2.2 meV/Å
point 4
DAV:  10    -0.880285880235E+03    0.89858E-06   -0.32844E-07 14025   0.409E-03
   1 F= -.88028588E+03 E0= -.88028588E+03  d E =0.000000E+00
  in kB     -75.45651    -6.92108    -6.80514     0.00000     0.00000    -0.01333
  largest force 2.7 meV/Å
```

The last point's cell, positions and forces are:

```
  volume of cell :      416.77
      direct lattice vectors                 reciprocal lattice vectors
    -0.000000000 -4.371588043  0.000000000    -0.000000000 -0.228749825  0.000000000
    -6.764499200  0.000000000 -0.000070137    -0.147830419  0.000000000 -0.017795853
     1.696605088 -0.000000000-14.093723754     0.000000736 -0.000000000 -0.070953480

 POSITION                                       TOTAL-FORCE (eV/Angst)
 -----------------------------------------------------------------------------------
     -3.39555     -1.09290     -3.00379         0.000289     -0.000000     -0.000043
     -2.00722     -3.27869    -13.56321        -0.000024      0.000000     -0.000105
     -1.67235     -3.27869    -11.09000        -0.000289     -0.000000      0.000043
     -3.06068     -1.09290     -0.53058         0.000024      0.000000      0.000105
      0.01844     -1.09290     -3.00428        -0.000300     -0.000000     -0.000137
     -4.74497     -3.27869    -13.56447         0.000451     -0.000000     -0.000035
     -5.08633     -3.27869    -11.08951         0.000300      0.000000      0.000137
     -0.32292     -1.09290     -0.52933        -0.000451      0.000000      0.000035
     -5.07236     -3.27869     -2.11694        -0.000026      0.000000      0.000028
     -3.37951     -1.09290    -11.97607         0.000050      0.000000     -0.000191
     -1.68838     -3.27869     -2.11773        -0.000050      0.000000      0.000191
      0.00447     -1.09290    -11.97686         0.000026      0.000000     -0.000028
     -3.37690     -1.09290     -7.06537        -0.000284     -0.000000     -0.000678
     -1.68977     -1.09290     -4.93425         0.000062     -0.000000     -0.000439
     -3.37812     -3.27869     -9.15954        -0.000062     -0.000000      0.000439
     -1.69100     -3.27869     -7.02842         0.000284     -0.000000      0.000678
     -3.38084     -3.27869     -4.78323        -0.000093     -0.000000      0.002668
     -1.68706     -1.09290     -9.31056         0.000093     -0.000000     -0.002668
     -0.00003     -1.09290     -7.06903         0.000259     -0.000000     -0.000222
     -5.07018     -1.09290     -4.93551        -0.000132      0.000000      0.000287
      0.00229     -3.27869     -9.15828         0.000132      0.000000     -0.000287
     -5.06786     -3.27869     -7.02476        -0.000259     -0.000000      0.000222
      0.00320     -3.27869     -4.78440         0.000015     -0.000000      0.002325
     -5.07110     -1.09290     -9.30939        -0.000015     -0.000000     -0.002325
 -----------------------------------------------------------------------------------
    total drift:                               -0.000000     -0.000000     -0.000000
```

Step 2:

```
point 1
DAV:  40    -0.879554670361E+03   -0.59503E-06   -0.15632E-07 14025   0.221E-03
   1 F= -.87955467E+03 E0= -.87955467E+03  d E =0.000000E+00
  in kB    -123.13862   -10.31381    -0.54380     0.00000     0.00000     0.03582
  largest force 82.3 meV/Å
point 2
DAV:  13    -0.879559354001E+03    0.21759E-06   -0.47834E-07 14055   0.502E-03
   1 F= -.87955935E+03 E0= -.87955935E+03  d E =0.000000E+00
  in kB    -122.55338    -7.85259    -7.44046     0.00000     0.00000    -0.05326
  largest force 27.3 meV/Å
point 3
DAV:  13    -0.879559492390E+03    0.50364E-07   -0.13962E-07 14025   0.189E-03
   1 F= -.87955949E+03 E0= -.87955949E+03  d E =0.000000E+00
  in kB    -121.93820    -6.68271    -6.65949     0.00000     0.00000    -0.01680
  largest force 1.6 meV/Å
```

The last point's cell, positions and forces are:

```
  volume of cell :      421.58
      direct lattice vectors                 reciprocal lattice vectors
     0.000000000 -4.309930965  0.000000000    -0.000000000 -0.232022278  0.000000000
    -6.967434198  0.000000000 -0.000696441    -0.143523073 -0.000000000 -0.017852290
     1.746241290 -0.000000000-14.038866594     0.000007120  0.000000000 -0.071229936

 POSITION                                       TOTAL-FORCE (eV/Angst)
 -----------------------------------------------------------------------------------
     -3.49339     -1.07748     -2.99845         0.000545     -0.000000     -0.001495
     -2.08193     -3.23245    -13.51058        -0.000146     -0.000000     -0.000002
     -1.72780     -3.23245    -11.04111        -0.000545      0.000000      0.001495
     -3.13927     -1.07748     -0.52898         0.000146     -0.000000      0.000002
      0.00899     -1.07748     -3.00251        -0.000046      0.000000     -0.000817
     -4.87584     -3.23245    -13.51038        -0.000670      0.000000      0.000159
     -5.23018     -3.23245    -11.03705         0.000046      0.000000      0.000817
     -0.34535     -1.07748     -0.52918         0.000670     -0.000000     -0.000159
     -5.22679     -3.23245     -2.12643         0.000072     -0.000000      0.000293
     -3.47992     -1.07748    -11.91741        -0.000051      0.000000      0.000003
     -1.74127     -3.23245     -2.12215         0.000051     -0.000000     -0.000003
      0.00560     -1.07748    -11.91313        -0.000072     -0.000000     -0.000293
     -3.47945     -1.07748     -7.03735        -0.000723     -0.000000     -0.000321
     -1.74487     -1.07748     -4.90873        -0.000231     -0.000000     -0.000239
     -3.47632     -3.23245     -9.13083         0.000231      0.000000      0.000239
     -1.74175     -3.23245     -7.00221         0.000723     -0.000000      0.000321
     -3.48315     -3.23245     -4.76594         0.000040     -0.000000      0.000611
     -1.73805     -1.07748     -9.27363        -0.000040      0.000000     -0.000611
      0.00039     -1.07748     -7.04324         0.000558     -0.000000      0.000498
     -5.22391     -1.07748     -4.90027        -0.000692      0.000000     -0.000814
      0.00272     -3.23245     -9.13929         0.000692      0.000000      0.000814
     -5.22158     -3.23245     -6.99632        -0.000558      0.000000     -0.000498
      0.00182     -3.23245     -4.76724         0.000744     -0.000000     -0.000147
     -5.22301     -1.07748     -9.27233        -0.000744      0.000000      0.000147
 -----------------------------------------------------------------------------------
    total drift:                               -0.000000     -0.000000     -0.000000
```

Step 3:

```
point 1
DAV:  29    -0.878525587388E+03   -0.11629E-05   -0.42103E-06 24585   0.801E-03
   1 F= -.87852559E+03 E0= -.87852559E+03  d E =0.000000E+00
  in kB    -154.29365   -11.30243    -1.97367     0.00000     0.00000    -0.00388
  largest force 103.8 meV/Å
point 2
DAV:  14    -0.878530857907E+03   -0.60219E-06   -0.21742E-07 14025   0.419E-03
   1 F= -.87853086E+03 E0= -.87853086E+03  d E =0.000000E+00
  in kB    -151.06449    -7.32334    -7.17161     0.00000     0.00000    -0.08033
  largest force 27.9 meV/Å
point 3
DAV:  10    -0.878531048279E+03    0.83365E-06   -0.75542E-07 14265   0.549E-03
   1 F= -.87853105E+03 E0= -.87853105E+03  d E =0.000000E+00
  in kB    -150.54373    -6.60675    -6.57458     0.00000     0.00000    -0.01656
  largest force 2.5 meV/Å
```

The last point's cell, positions and forces are:

```
  volume of cell :      425.58
      direct lattice vectors                 reciprocal lattice vectors
    -0.000000000 -4.234417841  0.000000000     0.000000000 -0.236159972  0.000000000
    -7.176457220  0.000000000  0.000537058    -0.139345863  0.000000000 -0.017919762
     1.801028117 -0.000000000-14.004975122    -0.000005344  0.000000000 -0.071403884

 POSITION                                       TOTAL-FORCE (eV/Angst)
 -----------------------------------------------------------------------------------
     -3.59314     -1.05860     -2.99374        -0.000251     -0.000000     -0.001843
     -2.15300     -3.17581    -13.47645        -0.000448      0.000000     -0.000931
     -1.78229     -3.17581    -11.01070         0.000251      0.000000      0.001843
     -3.22243     -1.05860     -0.52799         0.000448     -0.000000      0.000931
      0.00253     -1.05860     -3.00149        -0.001283     -0.000000     -0.000647
     -5.01206     -3.17581    -13.47392        -0.001232     -0.000000     -0.000019
     -5.37796     -3.17581    -11.00294         0.001283     -0.000000      0.000647
     -0.36337     -1.05860     -0.53052         0.001232     -0.000000      0.000019
     -5.38382     -3.17581     -2.13170        -0.000298      0.000000      0.001174
     -3.58081     -1.05860    -11.87834         0.000148     -0.000000     -0.001495
     -1.79462     -3.17581     -2.12610        -0.000148      0.000000      0.001495
      0.00839     -1.05860    -11.87274         0.000298     -0.000000     -0.001174
     -3.58432     -1.05860     -7.02245        -0.000535      0.000000      0.000216
     -1.80029     -1.05860     -4.88286        -0.000801     -0.000000     -0.000203
     -3.57514     -3.17581     -9.12158         0.000801      0.000000      0.000203
     -1.79111     -3.17581     -6.98199         0.000535     -0.000000     -0.000216
     -3.58510     -3.17581     -4.75205         0.000583      0.000000      0.001313
     -1.79033     -1.05860     -9.25238        -0.000583      0.000000     -0.001313
      0.00218     -1.05860     -7.03150         0.000842      0.000000      0.002311
     -5.38043     -1.05860     -4.86595        -0.001296      0.000000      0.000703
      0.00501     -3.17581     -9.13848         0.001296      0.000000     -0.000703
     -5.37761     -3.17581     -6.97294        -0.000842     -0.000000     -0.002311
      0.00106     -3.17581     -4.75639         0.001137      0.000000      0.000588
     -5.37649     -1.05860     -9.24805        -0.001137     -0.000000     -0.000588
 -----------------------------------------------------------------------------------
    total drift:                               -0.000000     -0.000000      0.000000
```

Step 4:

```
point 1
DAV:  37    -0.877196156077E+03    0.21703E-06   -0.19204E-07 14025   0.435E-03
   1 F= -.87719616E+03 E0= -.87719616E+03  d E =0.000000E+00
  in kB    -196.88587   -56.00183   -38.47931     0.00000     0.00000    -0.19406
  largest force 228.6 meV/Å
point 2
DAV:  18    -0.877352093477E+03    0.46659E-06   -0.18788E-07 14025   0.254E-03
   1 F= -.87735209E+03 E0= -.87735209E+03  d E =0.000000E+00
  in kB    -167.82066   -20.05916    -6.21899     0.00000     0.00000    -0.17061
  largest force 33.8 meV/Å
point 3
DAV:  14    -0.877372079736E+03   -0.30466E-06   -0.13011E-06 15600   0.741E-03
   1 F= -.87737208E+03 E0= -.87737208E+03  d E =0.000000E+00
  in kB    -151.75203    -5.73858    -6.92207     0.00000     0.00000     0.02995
  largest force 46.2 meV/Å
point 4
DAV:  11    -0.877372783876E+03   -0.64474E-06   -0.16949E-06 15165   0.586E-03
   1 F= -.87737278E+03 E0= -.87737278E+03  d E =0.000000E+00
  in kB    -152.25476    -6.36546    -6.24664     0.00000     0.00000    -0.03184
  largest force 13.2 meV/Å
point 5
DAV:  11    -0.877373543520E+03   -0.58125E-06   -0.17342E-06 16260   0.482E-03
   1 F= -.87737354E+03 E0= -.87737354E+03  d E =0.000000E+00
  in kB    -152.08549    -6.58266    -6.44368     0.00000     0.00000    -0.14278
  largest force 13.4 meV/Å
point 6
DAV:  18    -0.877402097139E+03   -0.40489E-06   -0.38518E-07 14025   0.445E-03
   1 F= -.87740210E+03 E0= -.87740210E+03  d E =0.000000E+00
  in kB    -135.10155    -8.50379   -10.62720     0.00000     0.00000     3.70688
  largest force 170.0 meV/Å
point 7
DAV:  14    -0.877380525872E+03    0.10819E-05   -0.10312E-05 28170   0.102E-02
   1 F= -.87738053E+03 E0= -.87738053E+03  d E =0.000000E+00
  in kB    -149.35422    -7.20633    -7.85544     0.00000     0.00000    -1.70612
  largest force 54.0 meV/Å
point 8
DAV:  14    -0.877403330865E+03   -0.20469E-06   -0.13550E-06 15585   0.665E-03
   1 F= -.87740333E+03 E0= -.87740333E+03  d E =0.000000E+00
  in kB    -142.44752    -6.37935    -6.93300     0.00000     0.00000    -0.66499
  largest force 40.8 meV/Å
point 9
DAV:  14    -0.877375361960E+03   -0.21538E-06   -0.90045E-06 27075   0.129E-02
   1 F= -.87737536E+03 E0= -.87737536E+03  d E =0.000000E+00
  in kB    -125.87256    -5.75728    -4.70991    -0.00000     0.00000    10.58968
  largest force 197.7 meV/Å
point 10
DAV:  14    -0.877409218595E+03    0.51674E-06   -0.20243E-06 16830   0.835E-03
   1 F= -.87740922E+03 E0= -.87740922E+03  d E =0.000000E+00
  in kB    -139.76320    -6.56020    -7.01666     0.00000     0.00000     0.15270
  largest force 35.3 meV/Å
point 11
DAV:  14    -0.877411053586E+03   -0.10316E-05   -0.39027E-07 14025   0.350E-03
   1 F= -.87741105E+03 E0= -.87741105E+03  d E =0.000000E+00
  in kB    -135.71503    -6.35639    -6.39548     0.00000     0.00000     1.77259
  largest force 34.8 meV/Å
point 12
DAV:  10    -0.877411545641E+03   -0.10267E-05   -0.14369E-06 14880   0.812E-03
   1 F= -.87741155E+03 E0= -.87741155E+03  d E =0.000000E+00
  in kB    -137.07523    -6.38433    -6.36419     0.00000     0.00000     1.20558
  largest force 14.4 meV/Å
```

The last point's cell, positions and forces are:

```
  volume of cell :      427.92
      direct lattice vectors                 reciprocal lattice vectors
     0.000000000 -4.139954114  0.000000000     0.000000000 -0.241548571  0.000000000
    -7.391765108 -0.000000000  0.113516964    -0.135593105 -0.000000000 -0.020017994
     2.069121657  0.000000000-14.015322244    -0.001098235 -0.000000000 -0.071512618

 POSITION                                       TOTAL-FORCE (eV/Angst)
 -----------------------------------------------------------------------------------
     -3.73863     -1.03499     -2.93949        -0.003033     -0.000000      0.004140
     -1.99275     -3.10497    -13.41520         0.000051     -0.000000     -0.000277
     -1.58401     -3.10497    -10.96231         0.003033      0.000000     -0.004140
     -3.32989     -1.03499     -0.48661        -0.000051     -0.000000      0.000277
     -0.04454     -1.03499     -2.99856        -0.001737      0.000000      0.000871
     -4.93913     -3.10497    -13.37184         0.001645      0.000000      0.001203
     -5.27811     -3.10497    -10.90324         0.001737      0.000000     -0.000871
     -0.38352     -1.03499     -0.52996        -0.001645     -0.000000     -0.001203
     -5.56921     -3.10497     -2.04560        -0.005700      0.000000     -0.000734
     -3.44938     -1.03499    -11.79898         0.006416      0.000000      0.001497
     -1.87327     -3.10497     -2.10283        -0.006416     -0.000000     -0.001497
      0.24656     -1.03499    -11.85621         0.005700     -0.000000      0.000734
     -3.62636     -1.03499     -6.97003        -0.009618     -0.000000     -0.010686
     -1.92683     -1.03499     -4.83586        -0.000468      0.000000     -0.007403
     -3.39582     -3.10497     -9.06595         0.000468      0.000000      0.007403
     -1.69628     -3.10497     -6.93177         0.009618     -0.000000      0.010686
     -3.70636     -3.10497     -4.69640        -0.001295     -0.000000     -0.010083
     -1.61628     -1.03499     -9.20541         0.001295     -0.000000      0.010083
      0.08642     -1.03499     -7.03627        -0.007938      0.000000      0.001789
     -5.61688     -1.03499     -4.74916         0.000361      0.000000     -0.000240
      0.29424     -3.10497     -9.15265        -0.000361      0.000000      0.000240
     -5.40906     -3.10497     -6.86554         0.007938      0.000000     -0.001789
     -0.00931     -3.10497     -4.75479         0.004499      0.000000     -0.001726
     -5.31334     -1.03499     -9.14701        -0.004499      0.000000      0.001726
 -----------------------------------------------------------------------------------
    total drift:                                0.000000     -0.000000     -0.000000
```

The table follows the longest of each kind of bond that the unstrained crystal has, which are the contacts within 1.2 times an atom's nearest distance and under 1 Å longer than the sum of the covalent radii. Together, the steps are:

| strain (%) | stress (GPa) | energy (meV/atom) | volume (Å³/atom) | space group | longest Ga–Ga (Å) | longest Ga–Lu (Å) | longest Ga–W (Å) | longest Lu–Lu (Å) | longest Lu–W (Å) | longest W–W (Å) |
| --- | --- | --- | --- | --- | --- | --- | --- | --- | --- | --- |
| 0.00 | -0.068 | 0.00 | 17.115 | P21/m | 2.699 | 2.966 | 2.846 | 3.286 | 3.161 | 3.286 |
| 3.00 | 6.796 | 11.20 | 17.366 | P21/m | 2.738 | 2.980 | 2.819 | 3.384 | 3.158 | 3.384 |
| 6.09 | 11.453 | 41.47 | 17.566 | P21/m | 2.794 | 3.001 | 2.787 | 3.486 | 3.168 | 3.485 |
| 9.27 | 14.321 | 84.32 | 17.733 | P21/m | 2.859 | 3.022 | 2.752 | 3.589 | 3.185 | 3.590 |
| 12.55 | 12.978 | 130.96 | 17.830 | P21/m | 2.947 | 3.050 | 2.715 | 3.696 | 3.241 | 3.698 |

In the relaxed steps the other five stresses stay within 0.122 GPa of the unstrained cell's. The first step's rise in stress over its strain is 228.8 GPa, where the elastic tensor, calculated separately, gives 250.3 for a very small one. The work of a step is the mean of stress times volume at its two ends, times its logarithmic strain, summed over the components. Up to step 3 that comes to 82.6 meV per atom, against a rise in energy of 84.3.

The highest stress is 14.32 GPa, at step 3, so the peak lies at a strain between 6.1 and 12.6%. If the curve bends downwards, no step rises by more than the one before it, so the peak is at most 2 × 14.321 − 11.453 = 17.19 GPa. The strength is then 14.32 to 17.19 GPa. At step 4 the bond that has stretched most in proportion, which need not be the longest, is Lu–Lu, from 3.28 Å at rest to 3.70.

### The shear on (0 0 1) along [0 −1 0]

In Cartesian axes the plane's normal is (0.00, 0.00, 1.00), and the side that it faces slides along (0.00, -1.00, 0.00). Each step adds a strain of 4% to the last cell. Step 6, where the stress falls, started without a guess.

Step 1:

```
point 1
DAV:  45    -0.880364524995E+03   -0.11677E-05   -0.19757E-06 26835   0.626E-03
   1 F= -.88036452E+03 E0= -.88036452E+03  d E =0.000000E+00
  in kB      -5.47851    -7.01166    -6.16419    -0.02084    36.52761     0.01360
  largest force 47.5 meV/Å
point 2
DAV:  14    -0.880366325671E+03    0.51310E-06   -0.29861E-07 24225   0.285E-03
   1 F= -.88036633E+03 E0= -.88036633E+03  d E =0.000000E+00
  in kB      -7.97864    -7.06538    -7.22252    -0.00542    36.42395    -0.02683
  largest force 8.7 meV/Å
point 3
DAV:  10    -0.880366354714E+03   -0.30057E-06   -0.53981E-07 24225   0.546E-03
   1 F= -.88036635E+03 E0= -.88036635E+03  d E =0.000000E+00
  in kB      -6.96140    -6.92516    -6.90918     0.00191    36.37426    -0.00966
  largest force 1.1 meV/Å
```

The last point's cell, positions and forces are:

```
  volume of cell :      411.21
      direct lattice vectors                 reciprocal lattice vectors
     0.000022608 -4.416864814  0.000000001    -0.000000888 -0.226404937 -0.009056656
    -6.564357081  0.000033571 -0.000195532    -0.152337317 -0.000000780 -0.017681701
     1.646149979  0.567321781-14.182487863     0.000002100 -0.000000000 -0.070509247

 POSITION                                       TOTAL-FORCE (eV/Angst)
 -----------------------------------------------------------------------------------
     -3.30175     -0.95704     -3.01202        -0.000099     -0.000553     -0.000429
     -1.93129     -2.76851    -13.64937        -0.000273      0.000102      0.000391
     -1.61644     -2.89247    -11.17066         0.000099      0.000553      0.000429
     -2.98689     -1.08100     -0.53332         0.000273     -0.000102     -0.000391
      0.02347     -0.95734     -3.01177        -0.000070     -0.000561     -0.000358
     -4.62320     -2.76858    -13.65058         0.000158      0.000075      0.000286
     -4.94165     -2.89217    -11.17091         0.000070      0.000561      0.000358
     -0.29499     -1.08093     -0.53210        -0.000158     -0.000075     -0.000286
     -4.92306     -3.17101     -2.11122         0.000065      0.001035      0.000181
     -3.27893     -0.66007    -12.06067        -0.000155      0.000300      0.000172
     -1.63926     -3.18944     -2.12202         0.000155     -0.000300     -0.000172
      0.00487     -0.67850    -12.07147        -0.000065     -0.001035     -0.000181
     -3.27726     -0.81899     -7.11288        -0.000045      0.000344     -0.000201
     -1.63983     -0.85050     -4.96667         0.000013      0.000287      0.000042
     -3.27835     -2.99901     -9.21601        -0.000013     -0.000287     -0.000042
     -1.64093     -3.03051     -7.06981         0.000045     -0.000344      0.000201
     -3.28152     -3.07270     -4.81648         0.000163     -0.000834     -0.000016
     -1.63667     -0.77681     -9.36621        -0.000163      0.000834      0.000016
      0.00020     -0.81906     -7.11399         0.000152      0.000274     -0.000068
     -4.92108     -0.84989     -4.97620         0.000026      0.000324     -0.000227
      0.00289     -2.99962     -9.20648        -0.000026     -0.000324      0.000227
     -4.91839     -3.03045     -7.06869        -0.000152     -0.000274      0.000068
      0.00333     -3.07277     -4.81660        -0.000031     -0.000879      0.000207
     -4.92151     -0.77674     -9.36608         0.000031      0.000879     -0.000207
 -----------------------------------------------------------------------------------
    total drift:                                0.000000      0.000000      0.000000
```

Step 2:

```
point 1
DAV:  38    -0.879814588356E+03    0.61489E-06   -0.17713E-06 29595   0.507E-03
   1 F= -.87981459E+03 E0= -.87981459E+03  d E =0.000000E+00
  in kB      -5.09376    -8.58441    -6.71157    -0.06853    69.13963     0.10495
  largest force 62.4 meV/Å
point 2
DAV:  14    -0.879816602690E+03   -0.86875E-07   -0.23637E-07 24225   0.450E-03
   1 F= -.87981660E+03 E0= -.87981660E+03  d E =0.000000E+00
  in kB      -7.96197    -6.06419    -6.48188     0.03477    69.73280     0.02124
  largest force 16.0 meV/Å
point 3
DAV:  10    -0.879816928896E+03    0.74599E-06   -0.15382E-06 27405   0.576E-03
   1 F= -.87981693E+03 E0= -.87981693E+03  d E =0.000000E+00
  in kB      -6.82716    -6.73977    -6.80171     0.00270    69.52376    -0.01206
  largest force 1.7 meV/Å
```

The last point's cell, positions and forces are:

```
  volume of cell :      412.43
      direct lattice vectors                 reciprocal lattice vectors
    -0.000019956 -4.427937773 -0.000000005     0.000002592 -0.225838765 -0.018076354
    -6.554123483 -0.000028948 -0.000578026    -0.152574148  0.000000688 -0.017637182
     1.642763874  1.137483501-14.211029925     0.000006206  0.000000000 -0.070367159

 POSITION                                       TOTAL-FORCE (eV/Angst)
 -----------------------------------------------------------------------------------
     -3.29788     -0.81514     -3.01394        -0.000221     -0.000621      0.000957
     -1.93614     -2.22988    -13.68011        -0.000142      0.000253     -0.000691
     -1.61349     -2.47534    -11.19766         0.000221      0.000621     -0.000957
     -2.97524     -1.06060     -0.53150         0.000142     -0.000253      0.000691
      0.02368     -0.81525     -3.01359         0.000404     -0.000593      0.000991
     -4.60780     -2.23014    -13.68096         0.000170     -0.000116     -0.000742
     -4.93506     -2.47523    -11.19801        -0.000404      0.000593     -0.000991
     -0.30358     -1.06034     -0.53065        -0.000170      0.000116      0.000742
     -4.91502     -3.03785     -2.12112        -0.000305      0.000256      0.000589
     -3.27432     -0.21875    -12.06682        -0.000091      0.001309      0.000490
     -1.63706     -3.07173     -2.14479         0.000091     -0.001309     -0.000490
      0.00364     -0.25263    -12.09049         0.000305     -0.000256     -0.000589
     -3.27273     -0.53568     -7.12800         0.000387      0.000517      0.000270
     -1.63759     -0.59610     -4.97361         0.000085     -0.000058     -0.000112
     -3.27379     -2.69439     -9.23800        -0.000085      0.000058      0.000112
     -1.63865     -2.75480     -7.08361        -0.000387     -0.000517     -0.000270
     -3.27759     -2.83633     -4.83937         0.000886     -0.001111     -0.000919
     -1.63379     -0.45415     -9.37224        -0.000886      0.001111      0.000919
      0.00019     -0.53544     -7.12816        -0.000315     -0.000039     -0.000461
     -4.91391     -0.59498     -4.98369         0.000296     -0.000054     -0.000619
      0.00253     -2.69551     -9.22792        -0.000296      0.000054      0.000619
     -4.91157     -2.75505     -7.08345         0.000315      0.000039      0.000461
      0.00366     -2.83630     -4.83901        -0.001201     -0.000839     -0.000830
     -4.91504     -0.45418     -9.37259         0.001201      0.000839      0.000830
 -----------------------------------------------------------------------------------
    total drift:                               -0.000000     -0.000000     -0.000000
```

Step 3:

```
point 1
DAV:  38    -0.878955023634E+03   -0.14846E-06   -0.22480E-07 24225   0.289E-03
   1 F= -.87895502E+03 E0= -.87895502E+03  d E =0.000000E+00
  in kB      -4.42721    -8.61966    -6.60152    -0.03982    94.08484     0.17822
  largest force 74.5 meV/Å
point 2
DAV:  14    -0.878958550423E+03   -0.10493E-05   -0.24358E-07 24225   0.401E-03
   1 F= -.87895855E+03 E0= -.87895855E+03  d E =0.000000E+00
  in kB      -7.85241    -5.67292    -6.13142     0.06986    95.20783    -0.01410
  largest force 24.8 meV/Å
point 3
DAV:  10    -0.878959070572E+03   -0.30617E-07   -0.17893E-06 28575   0.475E-03
   1 F= -.87895907E+03 E0= -.87895907E+03  d E =0.000000E+00
  in kB      -6.83692    -6.85254    -6.84394     0.01736    94.50757     0.00154
  largest force 3.3 meV/Å
```

The last point's cell, positions and forces are:

```
  volume of cell :      414.50
      direct lattice vectors                 reciprocal lattice vectors
    -0.000050621 -4.450111348 -0.000000008     0.000006790 -0.224713478 -0.027023732
    -6.533404922 -0.000058462 -0.001155459    -0.153056440  0.000001741 -0.017567552
     1.636321552  1.714480564-14.256202004     0.000012405 -0.000000000 -0.070143486

 POSITION                                       TOTAL-FORCE (eV/Angst)
 -----------------------------------------------------------------------------------
     -3.29059     -0.67506     -3.01333        -0.000165      0.000111     -0.000548
     -1.93979     -1.69294    -13.73046         0.000241     -0.000346      0.000527
     -1.60654     -2.06063    -11.24403         0.000165     -0.000111      0.000548
     -2.95734     -1.04275     -0.52690        -0.000241      0.000346     -0.000527
      0.02508     -0.67503     -3.01273         0.000294      0.000941     -0.000514
     -4.58516     -1.69308    -13.73095         0.000541     -0.000343      0.000559
     -4.92221     -2.06066    -11.24463        -0.000294     -0.000941      0.000514
     -0.31197     -1.04261     -0.52641        -0.000541      0.000343     -0.000559
     -4.89905     -2.90673     -2.13258        -0.000040      0.003110     -0.001056
     -3.26481      0.21467    -12.07062        -0.000148      0.000282      0.002028
     -1.63232     -2.95036     -2.18674         0.000148     -0.000282     -0.002028
      0.00192      0.17104    -12.12477         0.000040     -0.003110      0.001056
     -3.26356     -0.25237     -7.15079         0.000023      0.000071     -0.000410
     -1.63269     -0.33436     -4.98211        -0.000236     -0.000319     -0.000692
     -3.26444     -2.40133     -9.27524         0.000236      0.000319      0.000692
     -1.63357     -2.48332     -7.10657        -0.000023     -0.000071      0.000410
     -3.26932     -2.59384     -4.88039         0.000364     -0.002119      0.001841
     -1.62782     -0.14185     -9.37697        -0.000364      0.002119     -0.001841
      0.00026     -0.25199     -7.14896        -0.000149     -0.000220     -0.000855
     -4.89931     -0.33191     -4.99400         0.000729      0.000716     -0.000695
      0.00218     -2.40378     -9.26336        -0.000729     -0.000716      0.000695
     -4.89739     -2.48370     -7.10840         0.000149      0.000220      0.000855
      0.00417     -2.59399     -4.87855        -0.000819     -0.002196      0.001174
     -4.90130     -0.14170     -9.37880         0.000819      0.002196     -0.001174
 -----------------------------------------------------------------------------------
    total drift:                               -0.000000     -0.000000     -0.000000
```

Step 4:

```
point 1
DAV:  34    -0.877905118487E+03   -0.40437E-06   -0.24034E-07 24225   0.500E-03
   1 F= -.87790512E+03 E0= -.87790512E+03  d E =0.000000E+00
  in kB      -6.23274    -5.04935    -5.99319     0.14586   104.92250     0.01872
  largest force 119.5 meV/Å
point 2
DAV:  12    -0.877908838752E+03   -0.94835E-06   -0.74499E-07 24270   0.665E-03
   1 F= -.87790884E+03 E0= -.87790884E+03  d E =0.000000E+00
  in kB      -8.15336    -7.12429    -7.60503    -0.01924   105.28076    -0.06065
  largest force 41.8 meV/Å
point 3
DAV:  13    -0.877909462018E+03    0.17430E-06   -0.19184E-07 24225   0.199E-03
   1 F= -.87790946E+03 E0= -.87790946E+03  d E =0.000000E+00
  in kB      -6.79181    -6.90753    -6.93393     0.00025   104.69062    -0.00238
  largest force 5.0 meV/Å
```

The last point's cell, positions and forces are:

```
  volume of cell :      416.89
      direct lattice vectors                 reciprocal lattice vectors
    -0.000329167 -4.496988560  0.000000003     0.000019075 -0.222371036 -0.035912033
    -6.484511649 -0.000423971 -0.000818997    -0.154211405  0.000011288 -0.017526693
     1.624970964  2.308898965-14.296078907     0.000008835 -0.000000001 -0.069948246

 POSITION                                       TOTAL-FORCE (eV/Angst)
 -----------------------------------------------------------------------------------
     -3.26568     -0.55097     -2.99561         0.000856      0.003206      0.000586
     -1.92772     -1.15187    -13.78723         0.001596     -0.000447      0.000867
     -1.59419     -1.63755    -11.30129        -0.000856     -0.003206     -0.000586
     -2.93215     -1.03664     -0.50967        -0.001596      0.000447     -0.000867
      0.02659     -0.55175     -2.99534         0.000096      0.003300      0.000794
     -4.55183     -1.15150    -13.78816        -0.000646      0.000040      0.000977
     -4.88646     -1.63676    -11.30156        -0.000096     -0.003300     -0.000794
     -0.30804     -1.03702     -0.50874         0.000646     -0.000040     -0.000977
     -4.86263     -2.79183     -2.14897         0.000252     -0.004686     -0.001565
     -3.24003      0.65353    -12.06374         0.000198      0.001801      0.003728
     -1.61984     -2.84204     -2.23316        -0.000198     -0.001801     -0.003728
      0.00276      0.60332    -12.14793        -0.000252      0.004686      0.001565
     -3.24016      0.03333     -7.16642         0.000583     -0.000860     -0.001515
     -1.62004     -0.06345     -4.98158        -0.000209      0.000446      0.000107
     -3.23983     -2.12506     -9.31532         0.000209     -0.000446     -0.000107
     -1.61971     -2.22184     -7.13048        -0.000583      0.000860      0.001515
     -3.24490     -2.34647     -4.92987         0.000663     -0.001867     -0.003042
     -1.61497      0.15796     -9.36703        -0.000663      0.001867      0.003042
      0.00129      0.03302     -7.16369        -0.000488     -0.001015     -0.001048
     -4.86195     -0.05840     -4.99130         0.000320     -0.000592     -0.000090
      0.00208     -2.13011     -9.30560        -0.000320      0.000592      0.000090
     -4.86116     -2.22153     -7.13321         0.000488      0.001015      0.001048
      0.00614     -2.34573     -4.92919        -0.001710     -0.002258     -0.002246
     -4.86601      0.15722     -9.36770         0.001710      0.002258      0.002246
 -----------------------------------------------------------------------------------
    total drift:                                0.000000     -0.000000     -0.000000
```

Step 5:

```
point 1
DAV:  25    -0.876775985614E+03    0.72905E-06   -0.56923E-07 24990   0.404E-03
   1 F= -.87677599E+03 E0= -.87677599E+03  d E =0.000000E+00
  in kB      -7.76959    -7.61895    -7.47486    -0.23607   109.41108    -0.10986
  largest force 147.5 meV/Å
point 2
DAV:  13    -0.876780037058E+03    0.81048E-06   -0.43759E-07 24225   0.395E-03
   1 F= -.87678004E+03 E0= -.87678004E+03  d E =0.000000E+00
  in kB      -6.68801    -7.19143    -6.20424     0.01675   109.55526    -0.12813
  largest force 58.0 meV/Å
point 3
DAV:  12    -0.876781235669E+03    0.64119E-06   -0.30680E-07 24225   0.370E-03
   1 F= -.87678124E+03 E0= -.87678124E+03  d E =0.000000E+00
  in kB      -6.92673    -6.49010    -6.79668     0.03694   109.10021    -0.06503
  largest force 5.0 meV/Å
```

The last point's cell, positions and forces are:

```
  volume of cell :      419.39
      direct lattice vectors                 reciprocal lattice vectors
     0.000230871 -4.546618025  0.000000015    -0.000009590 -0.219943703 -0.044727759
    -6.440760794  0.000386066 -0.000517413    -0.155259756 -0.000007884 -0.017502541
     1.614318273  2.912338546-14.321441869     0.000005609  0.000000000 -0.069824739

 POSITION                                       TOTAL-FORCE (eV/Angst)
 -----------------------------------------------------------------------------------
     -3.24081     -0.41556     -2.96778        -0.000297      0.002594      0.000398
     -1.91020     -0.58179    -13.85181        -0.000229      0.000647     -0.000457
     -1.58540     -1.21834    -11.35418         0.000297     -0.002594     -0.000398
     -2.91601     -1.05210     -0.47015         0.000229     -0.000647      0.000457
      0.02273     -0.41850     -2.96812        -0.000390      0.003263      0.000022
     -4.52071     -0.58219    -13.85217         0.000278      0.000877     -0.001174
     -4.84895     -1.21539    -11.35384         0.000390     -0.003263     -0.000022
     -0.30550     -1.05170     -0.46979        -0.000278     -0.000877      0.001174
     -4.83113     -2.66386     -2.18155         0.000011     -0.000888     -0.000490
     -3.21707      1.08123    -12.01998         0.000352      0.001476      0.001761
     -1.60914     -2.71513     -2.30198        -0.000352     -0.001476     -0.001761
      0.00492      1.02997    -12.14041        -0.000011      0.000888      0.000490
     -3.21955      0.32379     -7.16922        -0.002319     -0.003733     -0.002379
     -1.60993      0.21208     -4.97769        -0.002574     -0.001125      0.000950
     -3.21628     -1.84597     -9.34427         0.002574      0.001125     -0.000950
     -1.60666     -1.95768     -7.15274         0.002319      0.003733      0.002379
     -3.22517     -2.08685     -4.97630        -0.000113      0.000251     -0.003101
     -1.60104      0.45295     -9.34566         0.000113     -0.000251      0.003101
      0.00282      0.32055     -7.16813         0.000428     -0.003065     -0.002579
     -4.82955      0.22184     -4.97609        -0.002747     -0.002311     -0.002063
      0.00334     -1.85573     -9.34587         0.002747      0.002311      0.002063
     -4.82904     -1.95444     -7.15383        -0.000428      0.003065      0.002579
      0.00673     -2.08790     -4.97616         0.004259     -0.000158     -0.002098
     -4.83294      0.45401     -9.34580        -0.004259      0.000158      0.002098
 -----------------------------------------------------------------------------------
    total drift:                                0.000000     -0.000000      0.000000
```

Step 6:

```
point 1
DAV:  66    -0.875435785350E+03    0.80041E-06   -0.47814E-07 24225   0.417E-03
   1 F= -.87543579E+03 E0= -.87543579E+03  d E =0.000000E+00
  in kB     -11.76646     8.52847    13.77576     0.07675   146.71461     0.11972
  largest force 407.7 meV/Å
point 2
DAV:  17    -0.875646520790E+03   -0.15182E-06   -0.80923E-06 54285   0.204E-02
   1 F= -.87564652E+03 E0= -.87564652E+03  d E =0.000000E+00
  in kB      -5.15321    -5.93562    -9.08340     0.13459    95.37515    -0.02138
  largest force 141.7 meV/Å
point 3
DAV:  15    -0.875666149342E+03   -0.10843E-06   -0.24850E-07 24225   0.402E-03
   1 F= -.87566615E+03 E0= -.87566615E+03  d E =0.000000E+00
  in kB      -5.14117    -5.64394    -7.04700    -0.02072    95.14078    -0.17076
  largest force 124.6 meV/Å
point 4
DAV:  12    -0.875672580006E+03    0.10541E-05   -0.17730E-06 29130   0.885E-03
   1 F= -.87567258E+03 E0= -.87567258E+03  d E =0.000000E+00
  in kB      -6.20475    -6.79446    -6.80726    -0.04949    91.78451     0.03858
  largest force 66.1 meV/Å
point 5
DAV:  14    -0.875683399409E+03   -0.61066E-06   -0.87829E-07 24300   0.574E-03
   1 F= -.87568340E+03 E0= -.87568340E+03  d E =0.000000E+00
  in kB      -6.34644    -8.06756    -5.81715    -0.09274    78.78659     0.08139
  largest force 146.6 meV/Å
point 6
DAV:  15    -0.875725096317E+03   -0.56188E-06   -0.15627E-06 27600   0.118E-02
   1 F= -.87572510E+03 E0= -.87572510E+03  d E =0.000000E+00
  in kB      -8.04524   -10.91675    -3.15118    -0.10503    54.02566     0.10648
  largest force 311.5 meV/Å
point 7
DAV:  18    -0.875840563906E+03    0.67209E-06   -0.26233E-07 24225   0.605E-03
   1 F= -.87584056E+03 E0= -.87584056E+03  d E =0.000000E+00
  in kB      -8.20366   -16.79871     3.96529    -0.00692    24.40353     0.41438
  largest force 677.2 meV/Å
point 8
DAV:  17    -0.876054956178E+03    0.30274E-06   -0.96142E-06 52170   0.151E-02
   1 F= -.87605496E+03 E0= -.87605496E+03  d E =0.000000E+00
  in kB      -0.22112    -9.54697   -21.48863     0.24500     6.05317     0.82617
  largest force 919.6 meV/Å
point 9
DAV:  16    -0.876381566698E+03    0.11897E-05   -0.11320E-05 42570   0.139E-02
   1 F= -.87638157E+03 E0= -.87638157E+03  d E =0.000000E+00
  in kB       0.35806   -26.50233     7.07305     0.36398    -1.77791     1.44179
  largest force 1026.3 meV/Å
point 10
DAV:  14    -0.876875407884E+03   -0.69593E-06   -0.45761E-06 38805   0.114E-02
   1 F= -.87687541E+03 E0= -.87687541E+03  d E =0.000000E+00
  in kB       8.00959   -32.43937    18.59379     0.08201    -4.51795     0.08213
  largest force 1152.7 meV/Å
point 11
DAV:  14    -0.877743578803E+03   -0.71301E-06   -0.11556E-06 27630   0.673E-03
   1 F= -.87774358E+03 E0= -.87774358E+03  d E =0.000000E+00
  in kB      -1.85342   -33.85447    19.31191    -0.03653   -20.86254    -1.74467
  largest force 924.4 meV/Å
point 12
DAV:  14    -0.878598128444E+03    0.45795E-07   -0.21702E-06 31425   0.767E-03
   1 F= -.87859813E+03 E0= -.87859813E+03  d E =0.000000E+00
  in kB      -8.99054   -27.19050     3.86191     0.26207   -28.21404    -0.20674
  largest force 994.9 meV/Å
point 13
DAV:  13    -0.879256296354E+03    0.10250E-05   -0.48758E-06 39720   0.858E-03
   1 F= -.87925630E+03 E0= -.87925630E+03  d E =0.000000E+00
  in kB     -13.84475   -18.26863     2.54038     0.38569   -41.82213    -1.09130
  largest force 656.1 meV/Å
point 14
DAV:  15    -0.879711565974E+03   -0.39322E-06   -0.77796E-07 24825   0.623E-03
   1 F= -.87971157E+03 E0= -.87971157E+03  d E =0.000000E+00
  in kB     -13.82237    -7.43116    -0.39389     0.14743   -55.46067    -1.12767
  largest force 390.6 meV/Å
point 15
DAV:  16    -0.879549437610E+03   -0.57300E-06   -0.54916E-07 24240   0.517E-03
   1 F= -.87954944E+03 E0= -.87954944E+03  d E =0.000000E+00
  in kB       3.40134     8.88306   -10.25779    -3.63153   -66.68871     3.12293
  largest force 1772.6 meV/Å
point 16
DAV:  17    -0.879811453526E+03   -0.17829E-06   -0.62903E-07 24510   0.276E-03
   1 F= -.87981145E+03 E0= -.87981145E+03  d E =0.000000E+00
  in kB     -13.06879    -7.77340    -4.77795     0.35747   -57.11980    -0.63890
  largest force 289.1 meV/Å
point 17
DAV:  35    -0.879811449912E+03   -0.88857E-06   -0.10360E-07 24225   0.181E-03
   1 F= -.87981145E+03 E0= -.87981145E+03  d E =0.000000E+00
  in kB     -12.99241    -7.69637    -4.67587     0.35863   -57.12059    -0.64541
  largest force 291.4 meV/Å
point 18
DAV:  17    -0.879938474565E+03    0.75932E-07   -0.76493E-07 24450   0.358E-03
   1 F= -.87993847E+03 E0= -.87993847E+03  d E =0.000000E+00
  in kB      -3.81109    -5.54149    -6.89356     0.18648   -64.11392    -0.05392
  largest force 78.2 meV/Å
point 19
DAV:  13    -0.879941502669E+03   -0.43912E-06   -0.51630E-07 24315   0.716E-03
   1 F= -.87994150E+03 E0= -.87994150E+03  d E =0.000000E+00
  in kB      -7.76218    -6.49640    -6.17011    -0.01193   -63.89728    -0.01079
  largest force 18.1 meV/Å
```

The last point's cell, positions and forces are:

```
  volume of cell :      412.12
      direct lattice vectors                 reciprocal lattice vectors
    -0.000125787 -4.424455324  0.000000062     0.000008930 -0.226016522 -0.053985108
    -6.559812816 -0.000137107 -0.000511054    -0.152441999  0.000004334 -0.017651225
     1.644255163  3.391685944-14.199515500     0.000005487 -0.000000001 -0.070424303

 POSITION                                       TOTAL-FORCE (eV/Angst)
 -----------------------------------------------------------------------------------
     -3.25648     -3.58411     -3.01223        -0.004521     -0.001258      0.001737
     -3.58252     -3.36008     -0.52977         0.000225     -0.006302     -0.012457
     -1.65920      2.55120    -11.18780         0.004521      0.001258     -0.001737
     -1.33316      2.32717    -13.67026        -0.000225      0.006302      0.012457
     -0.02099     -3.58391     -3.01170         0.003704     -0.003134      0.001153
     -6.25842     -3.35987     -0.53002        -0.002969     -0.007063     -0.015601
     -4.89469      2.55101    -11.18833        -0.003704      0.003134     -0.001153
      1.34273      2.32697    -13.67001         0.002969      0.007063      0.015601
     -4.91823     -1.33173     -2.13893        -0.000684     -0.001837     -0.003277
     -3.27612      0.33188    -12.08165        -0.000073     -0.005711      0.006921
     -1.63956     -1.36479     -2.11838         0.000073      0.005711     -0.006921
      0.00254      0.29882    -12.06109         0.000684      0.001837      0.003277
     -3.27987      0.58686     -7.12279        -0.004734      0.007993     -0.002620
     -1.63822      0.64228     -4.97932         0.001388     -0.002649     -0.010186
     -3.27747     -1.67519     -9.22071        -0.001388      0.002649      0.010186
     -1.63582     -1.61976     -7.07724         0.004734     -0.007993      0.002620
     -3.27656     -1.54463     -4.83277         0.001408     -0.010184      0.014835
     -1.63912      0.51172     -9.36726        -0.001408      0.010184     -0.014835
      0.00413      0.58717     -7.12163         0.005113      0.005896     -0.000457
     -4.91888      0.64330     -4.97034        -0.001589     -0.000601     -0.006790
      0.00319     -1.67620     -9.22969         0.001589      0.000601      0.006790
     -4.91982     -1.62008     -7.07840        -0.005113     -0.005896      0.000457
     -0.00019     -1.54453     -4.83224        -0.000336     -0.008589      0.012886
     -4.91550      0.51163     -9.36779         0.000336      0.008589     -0.012886
 -----------------------------------------------------------------------------------
    total drift:                               -0.000000     -0.000000     -0.000000
```

The table follows the longest of each kind of bond that the unstrained crystal has, which are the contacts within 1.2 times an atom's nearest distance and under 1 Å longer than the sum of the covalent radii. Together, the steps are:

| strain (%) | stress (GPa) | energy (meV/atom) | volume (Å³/atom) | space group | longest Ga–Ga (Å) | longest Ga–Lu (Å) | longest Ga–W (Å) | longest Lu–Lu (Å) | longest Lu–W (Å) | longest W–W (Å) |
| --- | --- | --- | --- | --- | --- | --- | --- | --- | --- | --- |
| 0.00 | 0.000 | 0.00 | 17.115 | P21/m | 2.699 | 2.966 | 2.846 | 3.286 | 3.161 | 3.286 |
| 4.00 | 3.637 | 7.85 | 17.134 | P-1 | 2.692 | 2.972 | 2.925 | 3.284 | 3.166 | 3.285 |
| 8.03 | 6.952 | 30.74 | 17.184 | P-1 | 2.672 | 2.988 | 3.021 | 3.278 | 3.180 | 3.281 |
| 12.10 | 9.451 | 66.48 | 17.271 | P-1 | 2.663 | 3.011 | 3.145 | 3.267 | 3.210 | 3.273 |
| 16.29 | 10.469 | 110.22 | 17.370 | P-1 | 2.702 | 3.039 | 3.324 | 3.244 | 3.248 | 3.266 |
| 20.55 | 10.910 | 157.23 | 17.475 | P-1 | 2.688 | 3.070 | 3.509 | 3.225 | 3.275 | 3.259 |
| 23.93 | -6.390 | 25.55 | 17.172 | P-1 | 4.031 | 2.933 | 3.001 | 3.281 | 3.176 | 3.283 |

In the relaxed steps the other five stresses stay within 0.087 GPa of the unstrained cell's. The first step's rise in stress over its strain is 90.9 GPa, where the elastic tensor, calculated separately, gives 91.3 for a very small one. The work of a step is the mean of stress times volume at its two ends, times its logarithmic strain, summed over the components. Up to step 5 that comes to 155.6 meV per atom, against a rise in energy of 157.2.

The highest stress is 10.91 GPa, at step 5, so the peak lies at a strain between 16.3 and 23.9%. If the curve bends downwards, no step rises by more than the one before it, so the peak is at most 2 × 10.469 − 9.451 = 11.49 GPa. The strength is then 10.91 to 11.49 GPa. At step 6 the bond that has stretched most in proportion, which need not be the longest, is Ga–Ga, from 2.50 Å at rest to 4.03. By the last relaxed step a new bond has formed, Ga–Ga, from 4.18 Å at rest to 2.51, so the structure is rearranging and not only stretching. A contact that was no bond at rest counts as a new one once it comes from beyond 1.25 to within 1.15 times its atom's nearest distance at rest, or from beyond 1.5 to within 1.2, if it is then under 1 Å longer than the sum of the covalent radii.

### All the loads

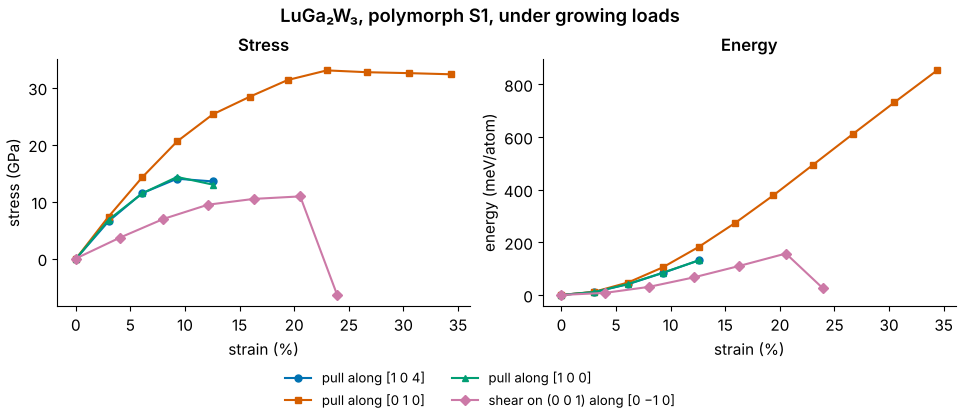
The stress (left) and the energy (right) of polymorph S1 along each load, with the other strains and the atoms relaxed at every step. A curve's peak, which lies near its highest point, is its ideal strength.

In the shear on (0 0 1) along [0 −1 0], step 6 stopped short of the limits, with a force of 18 meV/Å. These strengths are for a perfect crystal at 0 K, with its symmetry kept, and along these loads alone. The weakest direction may be another, and vibrations and flaws would lower them all. Their ranges come from the steps' size alone, and leave out the k-mesh and the functional's error.

## The vibrations under pressure: polymorph S1 of LuGa2W3

The modes are from r²SCAN+rVV10, in our DFT code. The log of the vibrations tells of the occupations.

Pressure shortens bonds and usually raises their frequencies, and a mode that falls instead may point to a coming distortion. The elastic constants and the atoms' shifts under strain, from strained cells, gave the cell and the atoms for a small pressure of each sign. Each of those cells then had its force constants calculated as the relaxed one had, by displacements of 0.015 Å in r²SCAN+rVV10, in our DFT code.

The relaxed cell was strained in each of the six ways, in both senses, with the atoms held at their fractional places. The stress in GPa, positive in tension, and the forces in eV/Å are from r²SCAN+rVV10 on a mesh of 9×6×3 k-points. Shears are engineering strains, and tensors are listed as xx, yy, zz, yz, xz and xy. Our DFT code returned:

```
strain xx +1%
stress 3.1849 1.3198 1.1537 0.0000 -0.0025 0.0000
Ga1 0.01137 0.00000 -0.08524
Ga2 -0.03775 0.00000 0.00091
Ga3 -0.01137 0.00000 0.08524
Ga4 0.03775 0.00000 -0.00091
Ga5 -0.01006 0.00000 -0.08742
Ga6 0.03799 0.00000 0.00000
Ga7 0.01006 0.00000 0.08742
Ga8 -0.03799 0.00000 0.00000
Lu1 -0.00041 0.00000 -0.04484
Lu2 -0.00023 0.00000 0.04636
Lu3 0.00023 0.00000 -0.04636
Lu4 0.00041 0.00000 0.04484
W1 0.00362 0.00000 -0.00307
W2 -0.00383 0.00000 0.02926
W3 0.00383 0.00000 -0.02926
W4 -0.00362 0.00000 0.00307
W5 0.00431 0.00000 -0.04850
W6 -0.00431 0.00000 0.04850
W7 -0.00087 0.00000 -0.00310
W8 0.00000 0.00000 0.04125
W9 0.00000 0.00000 -0.04125
W10 0.00087 0.00000 0.00310
W11 -0.00164 0.00000 -0.04769
W12 0.00164 0.00000 0.04769

strain xx -1%
stress -3.4996 -1.2888 -1.2409 0.0000 -0.0048 0.0000
Ga1 -0.00164 0.00000 0.08195
Ga2 0.03291 0.00000 -0.00053
Ga3 0.00164 0.00000 -0.08195
Ga4 -0.03291 0.00000 0.00053
Ga5 0.00246 0.00000 0.08248
Ga6 -0.03112 0.00000 0.00175
Ga7 -0.00246 0.00000 -0.08248
Ga8 0.03112 0.00000 -0.00175
Lu1 0.00122 0.00000 0.05089
Lu2 0.00099 0.00000 -0.03972
Lu3 -0.00099 0.00000 0.03972
Lu4 -0.00122 0.00000 -0.05089
W1 -0.00609 0.00000 -0.02994
W2 0.00081 0.00000 -0.00917
W3 -0.00081 0.00000 0.00917
W4 0.00609 0.00000 0.02994
W5 0.00068 0.00000 0.02467
W6 -0.00068 0.00000 -0.02467
W7 0.00564 0.00000 -0.02328
W8 -0.00139 0.00000 -0.04128
W9 0.00139 0.00000 0.04128
W10 -0.00564 0.00000 0.02328
W11 0.00115 0.00000 0.02056
W12 -0.00115 0.00000 -0.02056

strain yy +1%
stress 1.1966 3.4447 1.2092 0.0000 -0.0040 0.0000
Ga1 0.00097 0.00000 -0.00178
Ga2 -0.00040 0.00000 -0.03448
Ga3 -0.00097 0.00000 0.00178
Ga4 0.00040 0.00000 0.03448
Ga5 -0.00002 0.00000 -0.00138
Ga6 0.00201 0.00000 -0.03292
Ga7 0.00002 0.00000 0.00138
Ga8 -0.00201 0.00000 0.03292
Lu1 -0.00002 0.00000 -0.05330
Lu2 -0.00002 0.00000 0.03722
Lu3 0.00002 0.00000 -0.03722
Lu4 0.00002 0.00000 0.05330
W1 -0.00215 0.00000 -0.04790
W2 -0.00042 0.00000 -0.11248
W3 0.00042 0.00000 0.11248
W4 0.00215 0.00000 0.04790
W5 0.00178 0.00000 -0.05265
W6 -0.00178 0.00000 0.05265
W7 0.00051 0.00000 -0.04612
W8 -0.00004 0.00000 -0.12763
W9 0.00004 0.00000 0.12763
W10 -0.00051 0.00000 0.04612
W11 -0.00030 0.00000 -0.05498
W12 0.00030 0.00000 0.05498

strain yy -1%
stress -1.4147 -3.5257 -1.3077 0.0000 -0.0019 0.0000
Ga1 0.00909 0.00000 -0.00296
Ga2 -0.01191 0.00000 0.03790
Ga3 -0.00909 0.00000 0.00296
Ga4 0.01191 0.00000 -0.03790
Ga5 -0.00798 0.00000 -0.00517
Ga6 0.01225 0.00000 0.03769
Ga7 0.00798 0.00000 0.00517
Ga8 -0.01225 0.00000 -0.03769
Lu1 0.00098 0.00000 0.06164
Lu2 0.00107 0.00000 -0.03000
Lu3 -0.00107 0.00000 0.03000
Lu4 -0.00098 0.00000 -0.06164
W1 0.00009 0.00000 0.01621
W2 -0.00284 0.00000 0.13948
W3 0.00284 0.00000 -0.13948
W4 -0.00009 0.00000 -0.01621
W5 0.00261 0.00000 0.02422
W6 -0.00261 0.00000 -0.02422
W7 0.00498 0.00000 0.02153
W8 -0.00211 0.00000 0.13458
W9 0.00211 0.00000 -0.13458
W10 -0.00498 0.00000 -0.02153
W11 0.00064 0.00000 0.02368
W12 -0.00064 0.00000 -0.02368

strain zz +1%
stress 1.1006 1.2690 3.5204 0.0000 -0.0030 0.0000
Ga1 0.00795 0.00000 -0.10452
Ga2 -0.01986 0.00000 0.04176
Ga3 -0.00795 0.00000 0.10452
Ga4 0.01986 0.00000 -0.04176
Ga5 -0.00689 0.00000 -0.10425
Ga6 0.02077 0.00000 0.04281
Ga7 0.00689 0.00000 0.10425
Ga8 -0.02077 0.00000 -0.04281
Lu1 0.00163 0.00000 -0.00126
Lu2 0.00161 0.00000 0.03874
Lu3 -0.00161 0.00000 -0.03874
Lu4 -0.00163 0.00000 0.00126
W1 -0.00495 0.00000 0.04677
W2 -0.00037 0.00000 -0.02809
W3 0.00037 0.00000 0.02809
W4 0.00495 0.00000 -0.04677
W5 -0.00061 0.00000 -0.13963
W6 0.00061 0.00000 0.13963
W7 0.00621 0.00000 0.05187
W8 -0.00191 0.00000 -0.04670
W9 0.00191 0.00000 0.04670
W10 -0.00621 0.00000 -0.05187
W11 0.00270 0.00000 -0.14067
W12 -0.00270 0.00000 0.14067

strain zz -1%
stress -1.2922 -1.2437 -3.7821 0.0000 -0.0042 0.0000
Ga1 0.00021 0.00000 0.09541
Ga2 0.00739 0.00000 -0.04837
Ga3 -0.00021 0.00000 -0.09541
Ga4 -0.00739 0.00000 0.04837
Ga5 0.00091 0.00000 0.09360
Ga6 -0.00619 0.00000 -0.04779
Ga7 -0.00091 0.00000 -0.09360
Ga8 0.00619 0.00000 0.04779
Lu1 -0.00056 0.00000 0.00553
Lu2 -0.00069 0.00000 -0.03586
Lu3 0.00069 0.00000 0.03586
Lu4 0.00056 0.00000 -0.00553
W1 0.00284 0.00000 -0.08124
W2 -0.00260 0.00000 0.05162
W3 0.00260 0.00000 -0.05162
W4 -0.00284 0.00000 0.08124
W5 0.00544 0.00000 0.11858
W6 -0.00544 0.00000 -0.11858
W7 -0.00211 0.00000 -0.07951
W8 0.00082 0.00000 0.04962
W9 -0.00082 0.00000 -0.04962
W10 0.00211 0.00000 0.07951
W11 -0.00300 0.00000 0.11559
W12 0.00300 0.00000 -0.11559

strain yz +2%
stress -0.0641 -0.0447 -0.0917 2.5120 -0.0040 -0.0048
Ga1 0.00517 0.07123 0.00047
Ga2 -0.00739 -0.03662 0.00109
Ga3 -0.00517 -0.07123 -0.00047
Ga4 0.00739 0.03662 -0.00109
Ga5 -0.00427 0.07098 -0.00036
Ga6 0.00835 -0.03597 0.00177
Ga7 0.00427 -0.07098 0.00036
Ga8 -0.00835 0.03597 -0.00177
Lu1 0.00070 -0.14161 0.00450
Lu2 0.00054 0.07876 0.00539
Lu3 -0.00054 -0.07876 -0.00539
Lu4 -0.00070 0.14161 -0.00450
W1 -0.00082 -0.07723 -0.02081
W2 -0.00156 -0.17915 0.02016
W3 0.00156 0.17915 -0.02016
W4 0.00082 0.07723 0.02081
W5 0.00254 -0.07331 -0.01086
W6 -0.00254 0.07331 0.01086
W7 0.00247 -0.07990 -0.01675
W8 -0.00085 -0.17581 0.00993
W9 0.00085 0.17581 -0.00993
W10 -0.00247 0.07990 0.01675
W11 0.00000 -0.07338 -0.01292
W12 0.00000 0.07338 0.01292

strain yz -2%
stress -0.0641 -0.0447 -0.0917 -2.5120 -0.0040 0.0048
Ga1 0.00517 -0.07123 0.00047
Ga2 -0.00739 0.03662 0.00109
Ga3 -0.00517 0.07123 -0.00047
Ga4 0.00739 -0.03662 -0.00109
Ga5 -0.00427 -0.07098 -0.00036
Ga6 0.00835 0.03597 0.00177
Ga7 0.00427 0.07098 0.00036
Ga8 -0.00835 -0.03597 -0.00177
Lu1 0.00070 0.14161 0.00450
Lu2 0.00054 -0.07876 0.00539
Lu3 -0.00054 0.07876 -0.00539
Lu4 -0.00070 -0.14161 -0.00450
W1 -0.00082 0.07723 -0.02081
W2 -0.00156 0.17915 0.02016
W3 0.00156 -0.17915 -0.02016
W4 0.00082 -0.07723 0.02081
W5 0.00254 0.07331 -0.01086
W6 -0.00254 -0.07331 0.01086
W7 0.00247 0.07990 -0.01675
W8 -0.00085 0.17581 0.00993
W9 0.00085 -0.17581 -0.00993
W10 -0.00247 -0.07990 0.01675
W11 0.00000 0.07338 -0.01292
W12 0.00000 -0.07338 0.01292

strain xz +2%
stress -0.1344 0.0353 -0.1340 0.0000 2.5948 0.0000
Ga1 -0.13849 0.00000 0.01847
Ga2 -0.00856 0.00000 -0.02478
Ga3 0.13849 0.00000 -0.01847
Ga4 0.00856 0.00000 0.02478
Ga5 -0.14909 0.00000 -0.00112
Ga6 0.00233 0.00000 0.02838
Ga7 0.14909 0.00000 0.00112
Ga8 -0.00233 0.00000 -0.02838
Lu1 -0.07117 0.00000 0.00154
Lu2 0.08056 0.00000 0.00747
Lu3 -0.08056 0.00000 -0.00747
Lu4 0.07117 0.00000 -0.00154
W1 0.04169 0.00000 -0.03121
W2 0.10586 0.00000 0.00731
W3 -0.10586 0.00000 -0.00731
W4 -0.04169 0.00000 0.03121
W5 -0.03585 0.00000 -0.01417
W6 0.03585 0.00000 0.01417
W7 0.04433 0.00000 -0.01420
W8 0.12905 0.00000 -0.00168
W9 -0.12905 0.00000 0.00168
W10 -0.04433 0.00000 0.01420
W11 -0.03724 0.00000 -0.00536
W12 0.03724 0.00000 0.00536

strain xz -2%
stress -0.1389 0.0396 -0.1364 0.0000 -2.6025 0.0000
Ga1 0.14852 0.00000 0.00003
Ga2 -0.00244 0.00000 0.02800
Ga3 -0.14852 0.00000 -0.00003
Ga4 0.00244 0.00000 -0.02800
Ga5 0.14085 0.00000 0.01778
Ga6 0.01054 0.00000 -0.02341
Ga7 -0.14085 0.00000 -0.01778
Ga8 -0.01054 0.00000 0.02341
Lu1 0.07262 0.00000 0.00216
Lu2 -0.07916 0.00000 0.00393
Lu3 0.07916 0.00000 -0.00393
Lu4 -0.07262 0.00000 -0.00216
W1 -0.04400 0.00000 -0.01447
W2 -0.10934 0.00000 0.00901
W3 0.10934 0.00000 -0.00901
W4 0.04400 0.00000 0.01447
W5 0.04024 0.00000 -0.00137
W6 -0.04024 0.00000 0.00137
W7 -0.03913 0.00000 -0.02343
W8 -0.13037 0.00000 -0.00546
W9 0.13037 0.00000 0.00546
W10 0.03913 0.00000 0.02343
W11 0.03770 0.00000 -0.01463
W12 -0.03770 0.00000 0.01463

strain xy +2%
stress -0.1252 -0.0907 -0.0058 -0.0049 -0.0046 2.5563
Ga1 0.00508 -0.00708 -0.00857
Ga2 -0.00603 0.01037 -0.00020
Ga3 -0.00508 0.00708 0.00857
Ga4 0.00603 -0.01037 0.00020
Ga5 -0.00413 0.00798 -0.00916
Ga6 0.00709 -0.01007 0.00066
Ga7 0.00413 -0.00798 0.00916
Ga8 -0.00709 0.01007 -0.00066
Lu1 0.00071 -0.00048 0.00432
Lu2 0.00046 -0.00139 0.00282
Lu3 -0.00046 0.00139 -0.00282
Lu4 -0.00071 0.00048 -0.00432
W1 -0.00134 -0.00145 -0.01703
W2 -0.00123 0.00096 0.01105
W3 0.00123 -0.00096 -0.01105
W4 0.00134 0.00145 0.01703
W5 0.00238 -0.00429 -0.01480
W6 -0.00238 0.00429 0.01480
W7 0.00238 -0.00556 -0.01369
W8 -0.00050 0.00525 0.00047
W9 0.00050 -0.00525 -0.00047
W10 -0.00238 0.00556 0.01369
W11 -0.00040 -0.00042 -0.01694
W12 0.00040 0.00042 0.01694

strain xy -2%
stress -0.1252 -0.0907 -0.0058 0.0049 -0.0046 -2.5563
Ga1 0.00508 0.00708 -0.00857
Ga2 -0.00603 -0.01037 -0.00020
Ga3 -0.00508 -0.00708 0.00857
Ga4 0.00603 0.01037 0.00020
Ga5 -0.00413 -0.00798 -0.00916
Ga6 0.00709 0.01007 0.00066
Ga7 0.00413 0.00798 0.00916
Ga8 -0.00709 -0.01007 -0.00066
Lu1 0.00071 0.00048 0.00432
Lu2 0.00046 0.00139 0.00282
Lu3 -0.00046 -0.00139 -0.00282
Lu4 -0.00071 -0.00048 -0.00432
W1 -0.00134 0.00145 -0.01703
W2 -0.00123 -0.00096 0.01105
W3 0.00123 0.00096 -0.01105
W4 0.00134 -0.00145 0.01703
W5 0.00238 0.00429 -0.01480
W6 -0.00238 -0.00429 0.01480
W7 0.00238 0.00556 -0.01369
W8 -0.00050 -0.00525 0.00047
W9 0.00050 0.00525 -0.00047
W10 -0.00238 -0.00556 0.01369
W11 -0.00040 0.00042 -0.01694
W12 0.00040 -0.00042 0.01694
```

### The squeezed cell

Its vectors, as rows in Å, are:

```
  0.0000   -4.3909    0.0000
 -6.5399    0.0000   -0.0005
  1.6394    0.0000  -14.1055
```

It returned this stress in GPa, positive in tension:

```
-2.1176   0.0000   0.0005
 0.0000  -2.1111   0.0000
 0.0005   0.0000  -2.1219
```

So its pressure is +2.1168 GPa from the relaxed cell's 0.0001, at a volume -1.20% from it. The largest force left on an atom is 2.3 meV/Å. Its displaced cells returned these forces in eV/Å, with the shifts in Å:

```
at rest
Ga1 0.00003 0.00000 -0.00232
Ga2 0.00026 0.00000 -0.00068
Ga3 -0.00003 0.00000 0.00232
Ga4 -0.00026 0.00000 0.00068
Ga5 -0.00008 0.00000 -0.00210
Ga6 -0.00016 0.00000 -0.00050
Ga7 0.00008 0.00000 0.00210
Ga8 0.00016 0.00000 0.00050
Lu1 -0.00004 0.00000 -0.00170
Lu2 0.00010 0.00000 0.00210
Lu3 -0.00010 0.00000 -0.00210
Lu4 0.00004 0.00000 0.00170
W1 0.00027 0.00000 0.00001
W2 -0.00034 0.00000 -0.00083
W3 0.00034 0.00000 0.00083
W4 -0.00027 0.00000 -0.00001
W5 0.00025 0.00000 0.00003
W6 -0.00025 0.00000 -0.00003
W7 -0.00057 0.00000 0.00029
W8 0.00041 0.00000 -0.00117
W9 -0.00041 0.00000 0.00117
W10 0.00057 0.00000 -0.00029
W11 -0.00020 0.00000 -0.00084
W12 0.00020 0.00000 0.00084

Ga1 moved by -0.01245 -0.00836 0.00000
Ga1 0.12136 0.06954 0.01034
Ga2 -0.00021 -0.00081 0.00027
Ga3 -0.00051 -0.00043 0.00244
Ga4 -0.00020 0.00044 -0.00726
Ga5 -0.00861 -0.00083 -0.00159
Ga6 -0.00036 0.00023 -0.00051
Ga7 -0.00010 -0.00008 0.00232
Ga8 -0.00258 -0.00049 -0.00173
Lu1 -0.01973 -0.02831 0.01353
Lu2 0.00013 -0.00055 0.00324
Lu3 -0.01946 -0.02319 -0.01664
Lu4 -0.00050 -0.00021 0.00176
W1 0.00357 0.00021 0.00073
W2 -0.03088 0.00184 0.03481
W3 0.00123 -0.00043 0.00101
W4 -0.00066 -0.00001 -0.00047
W5 0.00357 -0.01959 0.00126
W6 -0.00037 -0.00006 0.00002
W7 -0.00381 0.00090 0.00121
W8 -0.03346 0.00264 -0.04552
W9 -0.00110 0.00031 0.00084
W10 -0.00008 -0.00014 -0.00035
W11 -0.00748 -0.00090 0.00015
W12 0.00025 -0.00006 0.00013

Ga1 moved by 0.01245 0.00836 0.00000
Ga1 -0.12114 -0.06943 -0.01278
Ga2 0.00073 0.00081 -0.00164
Ga3 0.00045 0.00043 0.00222
Ga4 -0.00046 -0.00047 0.00826
Ga5 0.00844 0.00083 -0.00257
Ga6 0.00004 -0.00022 -0.00049
Ga7 0.00025 0.00008 0.00189
Ga8 0.00289 0.00048 0.00275
Lu1 0.01888 0.02665 -0.01630
Lu2 0.00007 0.00055 0.00097
Lu3 0.02000 0.02474 0.01303
Lu4 0.00060 0.00020 0.00166
W1 -0.00303 -0.00020 -0.00069
W2 0.03087 -0.00214 -0.03771
W3 -0.00055 0.00043 0.00063
W4 0.00014 0.00002 0.00046
W5 -0.00308 0.01959 -0.00177
W6 -0.00013 0.00006 -0.00010
W7 0.00268 -0.00090 -0.00058
W8 0.03363 -0.00230 0.04184
W9 0.00029 -0.00030 0.00148
W10 0.00120 0.00013 -0.00024
W11 0.00708 0.00090 -0.00186
W12 0.00015 0.00006 0.00153

Ga1 moved by 0.00173 0.00000 -0.01490
Ga1 -0.00363 0.00000 0.24147
Ga2 0.00016 0.00000 -0.00434
Ga3 0.00017 0.00000 0.00234
Ga4 -0.00795 0.00000 -0.06134
Ga5 0.00058 0.00000 -0.00110
Ga6 0.00052 0.00000 -0.00107
Ga7 0.00010 0.00000 0.00137
Ga8 -0.00044 0.00000 -0.00178
Lu1 0.02079 0.00000 -0.01141
Lu2 0.00069 0.00000 0.00083
Lu3 -0.01636 0.00000 -0.00665
Lu4 0.00019 0.00000 0.00385
W1 -0.00002 0.00000 -0.00628
W2 0.06281 0.00000 -0.06520
W3 0.00042 0.00000 0.00196
W4 0.00185 0.00000 -0.00208
W5 0.00033 0.00000 -0.02955
W6 -0.00027 0.00000 0.00066
W7 -0.00034 0.00000 -0.00070
W8 -0.05790 0.00000 -0.05835
W9 -0.00069 0.00000 0.00311
W10 -0.00103 0.00000 -0.00309
W11 0.00000 0.00000 -0.00397
W12 0.00001 0.00000 0.00130

Ga1 moved by -0.00173 0.00000 0.01490
Ga1 0.00246 0.00000 -0.24456
Ga2 0.00040 0.00000 0.00317
Ga3 -0.00023 0.00000 0.00231
Ga4 0.00803 0.00000 0.06666
Ga5 -0.00072 0.00000 -0.00310
Ga6 -0.00085 0.00000 0.00005
Ga7 0.00006 0.00000 0.00281
Ga8 0.00077 0.00000 0.00280
Lu1 -0.02099 0.00000 0.00793
Lu2 -0.00042 0.00000 0.00340
Lu3 0.01611 0.00000 0.00236
Lu4 -0.00014 0.00000 -0.00042
W1 0.00054 0.00000 0.00623
W2 -0.06051 0.00000 0.06064
W3 0.00024 0.00000 -0.00026
W4 -0.00235 0.00000 0.00204
W5 0.00012 0.00000 0.02868
W6 -0.00024 0.00000 -0.00070
W7 -0.00081 0.00000 0.00140
W8 0.05649 0.00000 0.05407
W9 -0.00013 0.00000 -0.00075
W10 0.00215 0.00000 0.00249
W11 -0.00038 0.00000 0.00239
W12 0.00039 0.00000 0.00035

Ga2 moved by -0.01245 -0.00836 0.00000
Ga1 -0.00044 -0.00080 -0.00245
Ga2 0.05745 0.07070 -0.00506
Ga3 0.00000 0.00044 -0.00455
Ga4 -0.00364 -0.04908 0.00975
Ga5 -0.00037 0.00030 -0.00245
Ga6 -0.02446 -0.00211 -0.00100
Ga7 -0.00246 -0.00057 0.00279
Ga8 -0.00746 -0.00131 0.00212
Lu1 -0.00295 -0.00002 -0.01532
Lu2 -0.00462 -0.01461 0.01613
Lu3 -0.00509 0.00163 -0.00015
Lu4 -0.00373 -0.00305 0.00054
W1 0.00100 -0.00006 -0.00018
W2 -0.00096 -0.00011 0.00012
W3 -0.00018 -0.00042 0.00102
W4 -0.00048 0.00003 0.00029
W5 0.00051 0.00016 -0.00058
W6 -0.00164 -0.00064 0.00126
W7 -0.00049 0.00029 -0.00010
W8 0.00021 -0.00037 -0.00014
W9 -0.00162 -0.00020 -0.00196
W10 0.00085 0.00004 0.00004
W11 0.00056 0.00003 -0.00090
W12 0.00002 -0.00025 0.00079

Ga2 moved by 0.01245 0.00836 0.00000
Ga1 0.00050 0.00082 -0.00214
Ga2 -0.05507 -0.07177 0.00448
Ga3 -0.00026 -0.00047 0.00876
Ga4 0.00307 0.05044 -0.00926
Ga5 0.00020 -0.00030 -0.00173
Ga6 0.02259 0.00217 0.00002
Ga7 0.00265 0.00057 0.00140
Ga8 0.00781 0.00136 -0.00112
Lu1 0.00292 0.00007 0.01172
Lu2 0.00454 0.01393 -0.01149
Lu3 0.00487 -0.00167 -0.00400
Lu4 0.00394 0.00335 0.00292
W1 -0.00044 0.00006 0.00018
W2 0.00029 0.00011 -0.00182
W3 0.00086 0.00042 0.00082
W4 -0.00006 -0.00003 -0.00032
W5 -0.00001 -0.00016 0.00063
W6 0.00114 0.00064 -0.00132
W7 -0.00066 -0.00029 0.00070
W8 0.00062 0.00035 -0.00225
W9 0.00078 0.00020 0.00438
W10 0.00031 -0.00004 -0.00068
W11 -0.00097 -0.00002 -0.00078
W12 0.00040 0.00025 0.00089

Ga2 moved by 0.00173 0.00000 -0.01490
Ga1 0.00124 0.00000 -0.00595
Ga2 -0.01344 0.00000 0.14873
Ga3 -0.00898 0.00000 -0.05989
Ga4 0.01166 0.00000 -0.02212
Ga5 0.00001 0.00000 -0.00267
Ga6 0.00365 0.00000 -0.00403
Ga7 0.00317 0.00000 -0.00052
Ga8 -0.00094 0.00000 -0.00058
Lu1 -0.01271 0.00000 -0.02605
Lu2 0.01316 0.00000 -0.01081
Lu3 0.00074 0.00000 -0.00912
Lu4 -0.00090 0.00000 -0.00055
W1 0.00018 0.00000 0.00035
W2 0.00053 0.00000 -0.00233
W3 0.00051 0.00000 0.00057
W4 -0.00036 0.00000 -0.00066
W5 0.00067 0.00000 -0.00005
W6 -0.00008 0.00000 -0.00355
W7 -0.00085 0.00000 0.00232
W8 0.00067 0.00000 -0.00311
W9 0.00140 0.00000 0.00286
W10 -0.00012 0.00000 -0.00292
W11 0.00008 0.00000 0.00094
W12 0.00067 0.00000 -0.00086

Ga2 moved by -0.00173 0.00000 0.01490
Ga1 -0.00118 0.00000 0.00125
Ga2 0.01360 0.00000 -0.15297
Ga3 0.00963 0.00000 0.06841
Ga4 -0.01200 0.00000 0.02373
Ga5 -0.00018 0.00000 -0.00154
Ga6 -0.00384 0.00000 0.00296
Ga7 -0.00304 0.00000 0.00474
Ga8 0.00129 0.00000 0.00158
Lu1 0.01194 0.00000 0.02163
Lu2 -0.01321 0.00000 0.01511
Lu3 -0.00061 0.00000 0.00448
Lu4 0.00092 0.00000 0.00387
W1 0.00036 0.00000 -0.00035
W2 -0.00122 0.00000 0.00067
W3 0.00016 0.00000 0.00123
W4 -0.00018 0.00000 0.00065
W5 -0.00017 0.00000 0.00006
W6 -0.00042 0.00000 0.00369
W7 -0.00032 0.00000 -0.00174
W8 0.00018 0.00000 0.00077
W9 -0.00226 0.00000 -0.00043
W10 0.00128 0.00000 0.00231
W11 -0.00050 0.00000 -0.00261
W12 -0.00025 0.00000 0.00249

Ga5 moved by -0.01245 -0.00836 0.00000
Ga1 -0.00849 -0.00083 -0.00275
Ga2 -0.00002 0.00030 -0.00062
Ga3 -0.00020 -0.00008 0.00232
Ga4 -0.00281 -0.00056 0.00299
Ga5 0.12083 0.06969 -0.01261
Ga6 -0.00076 -0.00074 -0.00139
Ga7 -0.00041 -0.00054 0.00183
Ga8 0.00051 0.00035 0.00799
Lu1 -0.01890 -0.02679 -0.01648
Lu2 0.00087 -0.00019 0.00105
Lu3 -0.02045 -0.02476 0.01297
Lu4 -0.00118 -0.00054 0.00161
W1 -0.00326 0.00095 -0.00103
W2 -0.03130 0.00219 -0.03777
W3 -0.00047 0.00017 0.00081
W4 -0.00073 0.00017 0.00076
W5 -0.00713 -0.00099 -0.00113
W6 -0.00022 -0.00003 0.00022
W7 0.00281 -0.00013 -0.00033
W8 -0.03258 0.00224 0.04182
W9 0.00065 -0.00035 0.00113
W10 0.00001 0.00003 -0.00037
W11 0.00313 -0.01964 -0.00246
W12 0.00011 0.00010 0.00145

Ga5 moved by 0.01245 0.00836 0.00000
Ga1 0.00856 0.00083 -0.00185
Ga2 0.00055 -0.00030 -0.00072
Ga3 0.00015 0.00008 0.00233
Ga4 0.00229 0.00057 -0.00161
Ga5 -0.12116 -0.06980 0.01061
Ga6 0.00044 0.00075 0.00038
Ga7 0.00057 0.00054 0.00239
Ga8 -0.00004 -0.00032 -0.00734
Lu1 0.01958 0.02846 0.01371
Lu2 -0.00067 0.00019 0.00315
Lu3 0.01950 0.02321 -0.01657
Lu4 0.00124 0.00054 0.00182
W1 0.00378 -0.00095 0.00110
W2 0.02997 -0.00189 0.03488
W3 0.00114 -0.00017 0.00083
W4 0.00016 -0.00017 -0.00077
W5 0.00762 0.00098 0.00116
W6 -0.00026 0.00002 -0.00030
W7 -0.00395 0.00013 0.00093
W8 0.03407 -0.00257 -0.04550
W9 -0.00147 0.00035 0.00119
W10 0.00116 -0.00001 -0.00022
W11 -0.00352 0.01963 0.00020
W12 0.00029 -0.00010 0.00022

Ga5 moved by 0.00173 0.00000 -0.01490
Ga1 0.00180 0.00000 -0.00119
Ga2 -0.00013 0.00000 -0.00131
Ga3 0.00026 0.00000 0.00162
Ga4 0.00090 0.00000 -0.00216
Ga5 -0.03100 0.00000 0.24422
Ga6 -0.00014 0.00000 -0.00396
Ga7 -0.00018 0.00000 0.00234
Ga8 0.00808 0.00000 -0.06308
Lu1 -0.01554 0.00000 -0.00751
Lu2 -0.00066 0.00000 0.00188
Lu3 0.02147 0.00000 -0.01073
Lu4 0.00009 0.00000 0.00310
W1 0.00088 0.00000 -0.00077
W2 -0.05441 0.00000 -0.05458
W3 0.00039 0.00000 0.00235
W4 -0.00227 0.00000 -0.00234
W5 0.00202 0.00000 -0.00241
W6 -0.00015 0.00000 0.00057
W7 -0.00115 0.00000 -0.00600
W8 0.06849 0.00000 -0.07097
W9 -0.00016 0.00000 0.00248
W10 0.00231 0.00000 -0.00283
W11 -0.00107 0.00000 -0.03035
W12 0.00017 0.00000 0.00161

Ga5 moved by -0.00173 0.00000 0.01490
Ga1 -0.00174 0.00000 -0.00345
Ga2 0.00066 0.00000 -0.00007
Ga3 -0.00031 0.00000 0.00300
Ga4 -0.00147 0.00000 0.00354
Ga5 0.03050 0.00000 -0.24708
Ga6 -0.00022 0.00000 0.00313
Ga7 0.00035 0.00000 0.00188
Ga8 -0.00821 0.00000 0.06831
Lu1 0.01537 0.00000 0.00400
Lu2 0.00078 0.00000 0.00234
Lu3 -0.02183 0.00000 0.00647
Lu4 0.00001 0.00000 0.00035
W1 -0.00034 0.00000 0.00091
W2 0.05171 0.00000 0.05125
W3 0.00030 0.00000 -0.00067
W4 0.00169 0.00000 0.00230
W5 -0.00149 0.00000 0.00256
W6 -0.00035 0.00000 -0.00066
W7 -0.00002 0.00000 0.00653
W8 -0.06444 0.00000 0.06542
W9 -0.00066 0.00000 -0.00011
W10 -0.00114 0.00000 0.00223
W11 0.00062 0.00000 0.02773
W12 0.00023 0.00000 0.00010

Ga6 moved by -0.01245 -0.00836 0.00000
Ga1 -0.00017 0.00023 -0.00175
Ga2 -0.02249 -0.00218 -0.00027
Ga3 -0.00277 -0.00048 0.00149
Ga4 -0.00792 -0.00136 -0.00115
Ga5 -0.00068 -0.00075 -0.00211
Ga6 0.05543 0.07187 0.00497
Ga7 0.00046 0.00035 0.00872
Ga8 -0.00337 -0.05044 -0.00938
Lu1 -0.00307 -0.00006 0.01177
Lu2 -0.00461 -0.01401 -0.01137
Lu3 -0.00510 0.00169 -0.00420
Lu4 -0.00366 -0.00341 0.00296
W1 0.00081 0.00026 -0.00006
W2 -0.00060 -0.00015 -0.00177
W3 0.00004 -0.00045 0.00052
W4 0.00000 0.00012 0.00001
W5 0.00109 0.00008 -0.00031
W6 -0.00053 -0.00026 0.00054
W7 -0.00033 0.00005 0.00071
W8 -0.00012 -0.00025 -0.00209
W9 -0.00157 -0.00027 0.00435
W10 0.00027 -0.00007 -0.00078
W11 0.00000 0.00017 -0.00004
W12 -0.00110 -0.00069 -0.00077

Ga6 moved by 0.01245 0.00836 0.00000
Ga1 0.00023 -0.00023 -0.00285
Ga2 0.02456 0.00211 -0.00106
Ga3 0.00270 0.00048 0.00313
Ga4 0.00735 0.00131 0.00249
Ga5 0.00052 0.00074 -0.00205
Ga6 -0.05762 -0.07080 -0.00520
Ga7 -0.00010 -0.00032 -0.00494
Ga8 0.00374 0.04908 0.00952
Lu1 0.00294 0.00001 -0.01537
Lu2 0.00509 0.01470 0.01601
Lu3 0.00492 -0.00165 0.00004
Lu4 0.00360 0.00311 0.00050
W1 -0.00026 -0.00025 0.00006
W2 -0.00007 0.00015 0.00007
W3 0.00065 0.00044 0.00132
W4 -0.00055 -0.00012 -0.00006
W5 -0.00058 -0.00009 0.00037
W6 0.00002 0.00026 -0.00060
W7 -0.00081 -0.00005 -0.00012
W8 0.00093 0.00026 -0.00030
W9 0.00077 0.00027 -0.00194
W10 0.00086 0.00007 0.00017
W11 -0.00040 -0.00017 -0.00164
W12 0.00150 0.00069 0.00244

Ga6 moved by 0.00173 0.00000 -0.01490
Ga1 0.00005 0.00000 -0.00296
Ga2 0.00285 0.00000 -0.00431
Ga3 -0.00233 0.00000 -0.00016
Ga4 0.00274 0.00000 0.00007
Ga5 -0.00106 0.00000 -0.00580
Ga6 -0.00185 0.00000 0.14719
Ga7 0.00894 0.00000 -0.06141
Ga8 -0.01074 0.00000 -0.01941
Lu1 0.01346 0.00000 -0.02988
Lu2 -0.01158 0.00000 -0.00760
Lu3 0.00028 0.00000 -0.00879
Lu4 0.00210 0.00000 -0.00050
W1 0.00023 0.00000 0.00131
W2 -0.00115 0.00000 -0.00169
W3 0.00043 0.00000 0.00092
W4 0.00046 0.00000 -0.00252
W5 -0.00052 0.00000 0.00186
W6 -0.00072 0.00000 -0.00185
W7 -0.00037 0.00000 0.00095
W8 0.00014 0.00000 -0.00271
W9 -0.00197 0.00000 0.00169
W10 0.00065 0.00000 -0.00071
W11 -0.00052 0.00000 -0.00157
W12 0.00050 0.00000 -0.00212

Ga6 moved by -0.00173 0.00000 0.01490
Ga1 0.00002 0.00000 -0.00169
Ga2 -0.00246 0.00000 0.00294
Ga3 0.00228 0.00000 0.00481
Ga4 -0.00327 0.00000 0.00127
Ga5 0.00089 0.00000 0.00152
Ga6 0.00177 0.00000 -0.15122
Ga7 -0.00935 0.00000 0.06974
Ga8 0.01086 0.00000 0.02079
Lu1 -0.01272 0.00000 0.02511
Lu2 0.01193 0.00000 0.01178
Lu3 -0.00071 0.00000 0.00429
Lu4 -0.00205 0.00000 0.00389
W1 0.00032 0.00000 -0.00130
W2 0.00048 0.00000 0.00004
W3 0.00024 0.00000 0.00088
W4 -0.00103 0.00000 0.00248
W5 0.00102 0.00000 -0.00181
W6 0.00021 0.00000 0.00173
W7 -0.00075 0.00000 -0.00037
W8 0.00066 0.00000 0.00037
W9 0.00116 0.00000 0.00075
W10 0.00050 0.00000 0.00012
W11 0.00012 0.00000 -0.00014
W12 -0.00011 0.00000 0.00400

Lu1 moved by -0.01245 -0.00836 0.00000
Ga1 -0.01890 -0.02667 0.01262
Ga2 -0.00265 -0.00007 -0.01127
Ga3 -0.00057 -0.00020 0.00239
Ga4 -0.00397 -0.00310 -0.00044
Ga5 -0.01970 -0.02845 -0.01754
Ga6 -0.00319 -0.00001 0.01013
Ga7 -0.00113 -0.00054 0.00200
Ga8 -0.00359 -0.00336 0.00191
Lu1 0.14414 0.07764 -0.00101
Lu2 0.00004 -0.00011 0.00162
Lu3 -0.05500 -0.00340 -0.00201
Lu4 -0.00325 -0.00063 0.00199
W1 0.00132 -0.00031 0.00090
W2 -0.01335 -0.00160 -0.00083
W3 -0.00105 -0.00020 0.00125
W4 0.00073 -0.00044 -0.00002
W5 -0.01052 -0.00128 0.00322
W6 -0.00048 -0.00008 0.00028
W7 0.00035 -0.00021 -0.00052
W8 -0.00165 -0.00383 -0.00111
W9 -0.00168 0.00002 0.00088
W10 0.00460 -0.00161 -0.00029
W11 -0.01130 -0.00127 -0.00459
W12 0.00080 -0.00027 0.00045

Lu1 moved by 0.01245 0.00836 0.00000
Ga1 0.01972 0.02830 -0.01782
Ga2 0.00321 0.00002 0.01001
Ga3 0.00052 0.00021 0.00224
Ga4 0.00370 0.00330 0.00198
Ga5 0.01878 0.02681 0.01278
Ga6 0.00282 0.00006 -0.01104
Ga7 0.00129 0.00053 0.00221
Ga8 0.00366 0.00316 -0.00072
Lu1 -0.14420 -0.07763 -0.00123
Lu2 0.00016 0.00011 0.00253
Lu3 0.05479 0.00340 -0.00216
Lu4 0.00332 0.00064 0.00142
W1 -0.00076 0.00029 -0.00092
W2 0.01267 0.00160 -0.00095
W3 0.00171 0.00021 0.00043
W4 -0.00128 0.00044 0.00006
W5 0.01129 0.00128 -0.00346
W6 0.00000 0.00009 -0.00031
W7 -0.00151 0.00022 0.00106
W8 0.00247 0.00383 -0.00111
W9 0.00087 -0.00002 0.00151
W10 -0.00345 0.00162 -0.00032
W11 0.01062 0.00127 0.00260
W12 -0.00041 0.00026 0.00121

Lu1 moved by 0.00173 0.00000 -0.01490
Ga1 0.02063 0.00000 -0.01193
Ga2 -0.01520 0.00000 -0.02440
Ga3 0.00014 0.00000 0.00445
Ga4 -0.00118 0.00000 -0.00154
Ga5 -0.01543 0.00000 -0.00771
Ga6 0.01610 0.00000 -0.02689
Ga7 0.00009 0.00000 0.00347
Ga8 0.00214 0.00000 -0.00168
Lu1 -0.02005 0.00000 0.10858
Lu2 -0.00027 0.00000 0.00136
Lu3 0.00755 0.00000 0.00275
Lu4 0.00083 0.00000 -0.00594
W1 0.00278 0.00000 -0.00083
W2 0.00147 0.00000 -0.00781
W3 0.00198 0.00000 -0.00196
W4 0.00003 0.00000 0.00017
W5 0.01864 0.00000 -0.01538
W6 0.00013 0.00000 0.00256
W7 -0.00344 0.00000 -0.00039
W8 0.00074 0.00000 -0.00290
W9 -0.00148 0.00000 0.00166
W10 -0.00058 0.00000 -0.00323
W11 -0.01535 0.00000 -0.01543
W12 -0.00026 0.00000 0.00302

Lu1 moved by -0.00173 0.00000 0.01490
Ga1 -0.02041 0.00000 0.00749
Ga2 0.01635 0.00000 0.02408
Ga3 -0.00013 0.00000 0.00019
Ga4 0.00061 0.00000 0.00289
Ga5 0.01532 0.00000 0.00379
Ga6 -0.01722 0.00000 0.02727
Ga7 0.00000 0.00000 0.00072
Ga8 -0.00183 0.00000 0.00273
Lu1 0.01979 0.00000 -0.11272
Lu2 0.00046 0.00000 0.00279
Lu3 -0.00774 0.00000 -0.00690
Lu4 -0.00076 0.00000 0.00942
W1 -0.00217 0.00000 0.00077
W2 -0.00208 0.00000 0.00614
W3 -0.00130 0.00000 0.00364
W4 -0.00059 0.00000 -0.00009
W5 -0.01763 0.00000 0.01436
W6 -0.00059 0.00000 -0.00253
W7 0.00223 0.00000 0.00091
W8 0.00010 0.00000 0.00010
W9 0.00066 0.00000 0.00069
W10 0.00169 0.00000 0.00257
W11 0.01461 0.00000 0.01294
W12 0.00063 0.00000 -0.00124

Lu2 moved by -0.01245 -0.00836 0.00000
Ga1 0.00006 -0.00054 -0.00186
Ga2 -0.00421 -0.01391 0.00962
Ga3 -0.01939 -0.02321 -0.01326
Ga4 -0.00519 0.00162 0.00059
Ga5 0.00069 -0.00020 -0.00262
Ga6 -0.00512 -0.01472 -0.01108
Ga7 -0.02026 -0.02474 0.01817
Ga8 -0.00489 0.00170 0.00027
Lu1 -0.00010 -0.00011 -0.00200
Lu2 0.14946 0.08506 0.00177
Lu3 -0.00558 0.00196 -0.00161
Lu4 -0.05485 -0.00340 0.00174
W1 0.00342 -0.00151 -0.00006
W2 -0.00026 0.00030 -0.00136
W3 -0.00255 -0.00296 0.00079
W4 0.00090 -0.00017 -0.00059
W5 0.00101 -0.00066 -0.00113
W6 -0.01053 -0.00102 -0.00301
W7 -0.00031 -0.00042 0.00036
W8 0.00015 -0.00026 -0.00073
W9 -0.01366 -0.00125 0.00111
W10 0.00196 -0.00022 0.00034
W11 -0.00016 -0.00018 0.00027
W12 -0.01057 -0.00117 0.00428

Lu2 moved by 0.01245 0.00836 0.00000
Ga1 0.00000 0.00056 -0.00279
Ga2 0.00494 0.01463 -0.01135
Ga3 0.02007 0.02471 0.01847
Ga4 0.00477 -0.00168 0.00062
Ga5 -0.00085 0.00019 -0.00159
Ga6 0.00458 0.01399 0.00970
Ga7 0.01969 0.02323 -0.01339
Ga8 0.00512 -0.00164 0.00060
Lu1 0.00002 0.00011 -0.00137
Lu2 -0.14926 -0.08506 0.00172
Lu3 0.00538 -0.00196 -0.00260
Lu4 0.05494 0.00340 0.00172
W1 -0.00287 0.00152 0.00009
W2 -0.00044 -0.00031 -0.00033
W3 0.00322 0.00295 0.00071
W4 -0.00142 0.00016 0.00060
W5 -0.00051 0.00066 0.00120
W6 0.01028 0.00100 0.00325
W7 -0.00084 0.00042 0.00018
W8 0.00069 0.00026 -0.00163
W9 0.01284 0.00125 0.00134
W10 -0.00085 0.00022 -0.00089
W11 -0.00024 0.00019 -0.00197
W12 0.01072 0.00118 -0.00229

Lu2 moved by 0.00173 0.00000 -0.01490
Ga1 0.00141 0.00000 -0.00351
Ga2 0.01758 0.00000 -0.01330
Ga3 -0.01507 0.00000 -0.00217
Ga4 0.00282 0.00000 -0.00606
Ga5 -0.00146 0.00000 -0.00241
Ga6 -0.01596 0.00000 -0.01070
Ga7 0.02046 0.00000 -0.00672
Ga8 -0.00172 0.00000 -0.00645
Lu1 -0.00057 0.00000 -0.00237
Lu2 -0.02055 0.00000 0.09830
Lu3 0.00126 0.00000 -0.00948
Lu4 0.00776 0.00000 0.00653
W1 -0.00057 0.00000 -0.00275
W2 -0.00176 0.00000 -0.00138
W3 0.00057 0.00000 -0.00117
W4 -0.00341 0.00000 -0.00093
W5 0.00006 0.00000 0.00153
W6 -0.01529 0.00000 -0.01476
W7 -0.00007 0.00000 0.00054
W8 0.00156 0.00000 -0.00224
W9 0.00124 0.00000 -0.00686
W10 0.00349 0.00000 -0.00063
W11 -0.00003 0.00000 0.00096
W12 0.01825 0.00000 -0.01396

Lu2 moved by -0.00173 0.00000 0.01490
Ga1 -0.00130 0.00000 -0.00112
Ga2 -0.01674 0.00000 0.01169
Ga3 0.01493 0.00000 0.00656
Ga4 -0.00318 0.00000 0.00701
Ga5 0.00126 0.00000 -0.00180
Ga6 0.01544 0.00000 0.00961
Ga7 -0.02042 0.00000 0.01075
Ga8 0.00196 0.00000 0.00717
Lu1 0.00049 0.00000 -0.00090
Lu2 0.02094 0.00000 -0.09491
Lu3 -0.00145 0.00000 0.00522
Lu4 -0.00767 0.00000 -0.00314
W1 0.00115 0.00000 0.00288
W2 0.00109 0.00000 -0.00039
W3 0.00009 0.00000 0.00322
W4 0.00296 0.00000 0.00097
W5 0.00048 0.00000 -0.00152
W6 0.01512 0.00000 0.01550
W7 -0.00106 0.00000 -0.00004
W8 -0.00074 0.00000 -0.00012
W9 -0.00213 0.00000 0.00924
W10 -0.00244 0.00000 0.00011
W11 -0.00041 0.00000 -0.00270
W12 -0.01837 0.00000 0.01670

W1 moved by -0.01245 -0.00836 0.00000
Ga1 0.00331 0.00020 -0.00215
Ga2 0.00098 -0.00006 -0.00066
Ga3 -0.00038 -0.00001 0.00397
Ga4 -0.00048 0.00003 0.00058
Ga5 -0.00359 0.00095 -0.00200
Ga6 0.00037 0.00026 -0.00048
Ga7 -0.00041 0.00017 0.00035
Ga8 0.00045 0.00012 0.00117
Lu1 0.00097 -0.00030 0.00053
Lu2 0.00325 -0.00151 0.00171
Lu3 0.00108 -0.00018 -0.00459
Lu4 0.00105 -0.00044 0.00215
W1 0.21030 0.18025 -0.00192
W2 -0.02079 -0.00133 -0.01853
W3 0.01361 -0.03789 0.00108
W4 -0.04004 -0.05175 0.00478
W5 0.01049 -0.02354 -0.00080
W6 -0.01601 -0.00209 0.01121
W7 -0.05564 -0.00069 0.00060
W8 -0.02259 -0.00115 0.01953
W9 -0.01783 -0.00352 0.00120
W10 -0.04128 -0.05326 -0.00566
W11 -0.01041 -0.00207 -0.00041
W12 -0.01642 -0.00220 -0.01164

W1 moved by 0.01245 0.00836 0.00000
Ga1 -0.00328 -0.00021 -0.00245
Ga2 -0.00046 0.00006 -0.00068
Ga3 0.00042 0.00001 0.00056
Ga4 -0.00005 -0.00003 0.00078
Ga5 0.00345 -0.00095 -0.00221
Ga6 -0.00071 -0.00025 -0.00053
Ga7 0.00048 -0.00017 0.00376
Ga8 -0.00010 -0.00012 -0.00013
Lu1 -0.00111 0.00031 -0.00385
Lu2 -0.00304 0.00152 0.00241
Lu3 -0.00123 0.00016 0.00046
Lu4 -0.00097 0.00044 0.00139
W1 -0.20978 -0.18025 0.00159
W2 0.02134 0.00129 0.01759
W3 -0.01292 0.03787 0.00031
W4 0.04226 0.05370 -0.00461
W5 -0.00998 0.02357 0.00095
W6 0.01652 0.00215 -0.01198
W7 0.05453 0.00069 -0.00016
W8 0.02214 0.00116 -0.02117
W9 0.01704 0.00353 0.00089
W10 0.03967 0.05133 0.00524
W11 0.01000 0.00207 -0.00077
W12 0.01578 0.00213 0.01261

W1 moved by 0.00173 0.00000 -0.01490
Ga1 0.00042 0.00000 -0.00841
Ga2 -0.00005 0.00000 -0.00034
Ga3 -0.00049 0.00000 -0.00007
Ga4 0.00013 0.00000 0.00007
Ga5 -0.00089 0.00000 -0.00310
Ga6 -0.00032 0.00000 0.00082
Ga7 0.00103 0.00000 0.00011
Ga8 0.00019 0.00000 -0.00208
Lu1 0.00088 0.00000 -0.00272
Lu2 -0.00044 0.00000 -0.00076
Lu3 -0.00096 0.00000 -0.00281
Lu4 -0.00015 0.00000 0.00178
W1 -0.03089 0.00000 0.29946
W2 -0.01025 0.00000 -0.04510
W3 -0.00123 0.00000 -0.05281
W4 0.01161 0.00000 -0.00748
W5 -0.00100 0.00000 -0.05188
W6 0.01623 0.00000 -0.03699
W7 0.00669 0.00000 0.00775
W8 0.01858 0.00000 -0.05238
W9 0.00229 0.00000 0.00445
W10 0.00001 0.00000 -0.00757
W11 0.00060 0.00000 -0.00783
W12 -0.01200 0.00000 -0.03214

W1 moved by -0.00173 0.00000 0.01490
Ga1 -0.00035 0.00000 0.00394
Ga2 0.00059 0.00000 -0.00098
Ga3 0.00050 0.00000 0.00466
Ga4 -0.00067 0.00000 0.00127
Ga5 0.00068 0.00000 -0.00110
Ga6 -0.00003 0.00000 -0.00177
Ga7 -0.00092 0.00000 0.00407
Ga8 0.00018 0.00000 0.00309
Lu1 -0.00099 0.00000 -0.00076
Lu2 0.00061 0.00000 0.00480
Lu3 0.00078 0.00000 -0.00145
Lu4 0.00023 0.00000 0.00164
W1 0.03177 0.00000 -0.30210
W2 0.01093 0.00000 0.04573
W3 0.00180 0.00000 0.05410
W4 -0.01106 0.00000 0.00764
W5 0.00158 0.00000 0.05309
W6 -0.01542 0.00000 0.03455
W7 -0.00785 0.00000 -0.00717
W8 -0.01965 0.00000 0.05299
W9 -0.00298 0.00000 -0.00149
W10 0.00009 0.00000 0.00735
W11 -0.00113 0.00000 0.00607
W12 0.01130 0.00000 0.03183

W2 moved by -0.01245 -0.00836 0.00000
Ga1 -0.03136 0.00211 0.04643
Ga2 -0.00036 -0.00011 -0.00003
Ga3 0.00087 -0.00044 0.00248
Ga4 -0.00080 -0.00042 0.00075
Ga5 -0.03020 0.00192 -0.04919
Ga6 -0.00044 -0.00015 -0.00123
Ga7 -0.00073 0.00017 0.00206
Ga8 -0.00012 -0.00044 0.00053
Lu1 -0.01305 -0.00161 -0.00155
Lu2 0.00019 0.00031 0.00092
Lu3 -0.00299 -0.00296 -0.00223
Lu4 -0.00133 -0.00020 0.00294
W1 -0.02132 -0.00136 -0.01168
W2 0.24578 0.13073 -0.00168
W3 -0.00297 0.00170 0.00196
W4 0.01299 -0.03789 0.00038
W5 -0.02702 -0.03895 0.00840
W6 0.00872 -0.00469 -0.00005
W7 -0.02141 -0.00112 0.01104
W8 -0.06772 -0.00985 -0.00150
W9 -0.00370 0.00156 0.00082
W10 -0.01567 -0.00321 -0.00084
W11 -0.02454 -0.03673 -0.00890
W12 -0.00281 0.00163 0.00020

W2 moved by 0.01245 0.00836 0.00000
Ga1 0.03039 -0.00187 -0.04943
Ga2 0.00089 0.00011 -0.00135
Ga3 -0.00091 0.00043 0.00212
Ga4 0.00024 0.00042 0.00058
Ga5 0.03107 -0.00216 0.04662
Ga6 0.00010 0.00015 0.00020
Ga7 0.00088 -0.00017 0.00216
Ga8 0.00049 0.00045 0.00045
Lu1 0.01297 0.00160 -0.00148
Lu2 0.00001 -0.00030 0.00327
Lu3 0.00278 0.00295 -0.00196
Lu4 0.00143 0.00020 0.00052
W1 0.02082 0.00126 0.01092
W2 -0.24646 -0.13077 -0.00169
W3 0.00352 -0.00155 -0.00031
W4 -0.01354 0.03788 -0.00017
W5 0.02458 0.03678 -0.00818
W6 -0.00922 0.00465 0.00005
W7 0.02134 0.00128 -0.01123
W8 0.06853 0.00985 -0.00115
W9 0.00304 -0.00165 0.00149
W10 0.01681 0.00319 -0.00019
W11 0.02706 0.03891 0.00736
W12 0.00320 -0.00164 0.00140

W2 moved by 0.00173 0.00000 -0.01490
Ga1 0.04626 0.00000 -0.06520
Ga2 0.00150 0.00000 -0.00212
Ga3 0.00007 0.00000 0.00340
Ga4 -0.00020 0.00000 0.00041
Ga5 -0.03823 0.00000 -0.05232
Ga6 -0.00123 0.00000 -0.00140
Ga7 0.00019 0.00000 0.00364
Ga8 -0.00016 0.00000 0.00050
Lu1 0.00182 0.00000 -0.00858
Lu2 -0.00054 0.00000 0.00171
Lu3 0.00037 0.00000 -0.00391
Lu4 0.00074 0.00000 -0.00121
W1 -0.01922 0.00000 -0.04747
W2 -0.03424 0.00000 0.32048
W3 0.00213 0.00000 -0.00136
W4 -0.00176 0.00000 -0.05330
W5 -0.00847 0.00000 -0.02687
W6 -0.00133 0.00000 -0.00835
W7 0.02520 0.00000 -0.05017
W8 0.00968 0.00000 0.01652
W9 -0.00142 0.00000 -0.00063
W10 0.00224 0.00000 0.00543
W11 0.01606 0.00000 -0.02568
W12 0.00053 0.00000 -0.00349

W2 moved by -0.00173 0.00000 0.01490
Ga1 -0.04915 0.00000 0.06389
Ga2 -0.00099 0.00000 0.00079
Ga3 -0.00014 0.00000 0.00117
Ga4 -0.00058 0.00000 0.00107
Ga5 0.04017 0.00000 0.05028
Ga6 0.00091 0.00000 0.00039
Ga7 -0.00001 0.00000 0.00060
Ga8 0.00072 0.00000 0.00059
Lu1 -0.00194 0.00000 0.00534
Lu2 0.00071 0.00000 0.00251
Lu3 -0.00053 0.00000 0.00043
Lu4 -0.00062 0.00000 0.00461
W1 0.01816 0.00000 0.04525
W2 0.03426 0.00000 -0.32458
W3 -0.00148 0.00000 0.00302
W4 0.00101 0.00000 0.05357
W5 0.00838 0.00000 0.02732
W6 0.00075 0.00000 0.00798
W7 -0.02424 0.00000 0.04790
W8 -0.00888 0.00000 -0.01889
W9 0.00072 0.00000 0.00298
W10 -0.00103 0.00000 -0.00551
W11 -0.01612 0.00000 0.02433
W12 -0.00007 0.00000 0.00496

W5 moved by -0.01245 -0.00836 0.00000
Ga1 0.00334 -0.01960 -0.00154
Ga2 0.00053 0.00015 -0.00029
Ga3 -0.00014 -0.00005 0.00228
Ga4 -0.00167 -0.00064 0.00066
Ga5 -0.00745 -0.00099 -0.00135
Ga6 0.00064 0.00009 -0.00109
Ga7 0.00008 -0.00003 0.00217
Ga8 -0.00009 -0.00026 0.00007
Lu1 -0.01112 -0.00132 0.01246
Lu2 0.00086 -0.00065 0.00201
Lu3 -0.01032 -0.00098 -0.01573
Lu4 -0.00019 -0.00008 0.00199
W1 0.01052 -0.02355 0.00011
W2 -0.02466 -0.03678 -0.01106
W3 0.00931 -0.00467 0.00102
W4 -0.01617 -0.00197 0.01100
W5 0.18729 0.14681 -0.00090
W6 -0.00420 0.00188 -0.00002
W7 -0.01066 -0.00244 0.00045
W8 -0.02718 -0.03858 0.00962
W9 -0.00380 0.00164 0.00131
W10 -0.01645 -0.00197 -0.01288
W11 -0.07449 -0.01759 -0.00079
W12 -0.00400 0.00158 0.00049

W5 moved by 0.01245 0.00836 0.00000
Ga1 -0.00331 0.01958 -0.00248
Ga2 0.00000 -0.00016 -0.00106
Ga3 0.00011 0.00007 0.00233
Ga4 0.00111 0.00064 0.00070
Ga5 0.00729 0.00098 -0.00257
Ga6 -0.00103 -0.00007 0.00000
Ga7 0.00004 0.00002 0.00200
Ga8 0.00046 0.00026 0.00091
Lu1 0.01069 0.00124 -0.01531
Lu2 -0.00065 0.00066 0.00218
Lu3 0.01048 0.00105 0.01210
Lu4 0.00030 0.00009 0.00145
W1 -0.00995 0.02355 -0.00011
W2 0.02692 0.03894 0.00901
W3 -0.00863 0.00468 0.00067
W4 0.01637 0.00227 -0.01165
W5 -0.18676 -0.14677 0.00151
W6 0.00374 -0.00195 -0.00018
W7 0.00951 0.00246 -0.00013
W8 0.02508 0.03643 -0.01233
W9 0.00300 -0.00164 0.00113
W10 0.01681 0.00164 0.01169
W11 0.07406 0.01757 -0.00094
W12 0.00436 -0.00152 0.00106

W5 moved by 0.00173 0.00000 -0.01490
Ga1 0.00139 0.00000 -0.03068
Ga2 -0.00048 0.00000 -0.00083
Ga3 0.00006 0.00000 0.00300
Ga4 0.00146 0.00000 -0.00270
Ga5 -0.00044 0.00000 -0.00484
Ga6 -0.00070 0.00000 0.00132
Ga7 0.00037 0.00000 0.00274
Ga8 0.00090 0.00000 -0.00115
Lu1 0.00521 0.00000 -0.01743
Lu2 -0.00137 0.00000 0.00347
Lu3 -0.00221 0.00000 -0.01520
Lu4 0.00042 0.00000 0.00426
W1 -0.00224 0.00000 -0.05328
W2 0.01329 0.00000 -0.02509
W3 -0.00100 0.00000 -0.00758
W4 0.01633 0.00000 -0.03681
W5 -0.02727 0.00000 0.25297
W6 0.00037 0.00000 -0.00033
W7 0.00101 0.00000 -0.00717
W8 -0.00465 0.00000 -0.02879
W9 0.00066 0.00000 -0.00352
W10 -0.01177 0.00000 -0.03610
W11 0.00986 0.00000 0.00257
W12 0.00078 0.00000 0.00117

W5 moved by -0.00173 0.00000 0.01490
Ga1 -0.00131 0.00000 0.02725
Ga2 0.00104 0.00000 -0.00044
Ga3 -0.00011 0.00000 0.00161
Ga4 -0.00201 0.00000 0.00418
Ga5 0.00025 0.00000 0.00062
Ga6 0.00035 0.00000 -0.00240
Ga7 -0.00024 0.00000 0.00146
Ga8 -0.00054 0.00000 0.00216
Lu1 -0.00582 0.00000 0.01523
Lu2 0.00163 0.00000 0.00071
Lu3 0.00238 0.00000 0.01206
Lu4 -0.00035 0.00000 -0.00084
W1 0.00270 0.00000 0.05196
W2 -0.01372 0.00000 0.02399
W3 0.00162 0.00000 0.00882
W4 -0.01596 0.00000 0.03466
W5 0.02766 0.00000 -0.25231
W6 -0.00093 0.00000 0.00035
W7 -0.00201 0.00000 0.00795
W8 0.00525 0.00000 0.02711
W9 -0.00138 0.00000 0.00601
W10 0.01213 0.00000 0.03367
W11 -0.01027 0.00000 -0.00436
W12 -0.00033 0.00000 0.00055

W7 moved by -0.01245 -0.00836 0.00000
Ga1 -0.00323 0.00090 -0.00250
Ga2 0.00035 0.00029 -0.00090
Ga3 -0.00069 -0.00013 0.00086
Ga4 0.00001 0.00005 0.00013
Ga5 0.00331 -0.00013 -0.00217
Ga6 0.00007 0.00005 -0.00031
Ga7 -0.00048 0.00002 0.00342
Ga8 -0.00013 -0.00007 0.00053
Lu1 0.00092 -0.00022 -0.00392
Lu2 0.00037 -0.00042 0.00262
Lu3 0.00127 -0.00023 0.00058
Lu4 0.00406 -0.00161 0.00118
W1 -0.05483 -0.00068 -0.00038
W2 -0.02233 -0.00119 0.01767
W3 -0.01591 -0.00319 0.00017
W4 -0.04211 -0.05326 -0.00465
W5 -0.00983 -0.00244 0.00037
W6 -0.01739 -0.00185 -0.01229
W7 0.20821 0.18004 0.00194
W8 -0.02097 -0.00100 -0.02102
W9 0.01312 -0.03818 0.00072
W10 -0.03847 -0.05090 0.00566
W11 0.01021 -0.02373 -0.00052
W12 -0.01555 -0.00211 0.01281

W7 moved by 0.01245 0.00836 0.00000
Ga1 0.00326 -0.00090 -0.00214
Ga2 0.00018 -0.00029 -0.00048
Ga3 0.00059 0.00014 0.00366
Ga4 -0.00053 -0.00004 0.00124
Ga5 -0.00345 0.00013 -0.00201
Ga6 -0.00041 -0.00005 -0.00069
Ga7 0.00068 -0.00002 0.00067
Ga8 0.00046 0.00007 0.00047
Lu1 -0.00094 0.00022 0.00060
Lu2 -0.00016 0.00042 0.00173
Lu3 -0.00154 0.00022 -0.00470
Lu4 -0.00398 0.00162 0.00214
W1 0.05533 0.00070 0.00027
W2 0.02041 0.00120 -0.01864
W3 0.01658 0.00321 0.00120
W4 0.03885 0.05134 0.00482
W5 0.01034 0.00246 0.00019
W6 0.01586 0.00176 0.01154
W7 -0.20931 -0.18001 -0.00164
W8 0.02305 0.00095 0.01938
W9 -0.01394 0.03824 0.00133
W10 0.04232 0.05276 -0.00609
W11 -0.01062 0.02372 -0.00105
W12 0.01699 0.00216 -0.01182

W7 moved by 0.00173 0.00000 -0.01490
Ga1 0.00152 0.00000 -0.00322
Ga2 -0.00023 0.00000 0.00135
Ga3 -0.00004 0.00000 -0.00031
Ga4 0.00012 0.00000 -0.00181
Ga5 -0.00128 0.00000 -0.00837
Ga6 0.00029 0.00000 0.00019
Ga7 0.00011 0.00000 -0.00065
Ga8 -0.00036 0.00000 0.00001
Lu1 -0.00110 0.00000 -0.00218
Lu2 0.00019 0.00000 0.00233
Lu3 0.00042 0.00000 -0.00276
Lu4 -0.00050 0.00000 -0.00120
W1 0.00840 0.00000 0.00756
W2 0.01507 0.00000 -0.04939
W3 0.00230 0.00000 0.00670
W4 -0.00170 0.00000 -0.00739
W5 0.00195 0.00000 -0.00755
W6 -0.01322 0.00000 -0.03602
W7 -0.02742 0.00000 0.30049
W8 -0.01127 0.00000 -0.04660
W9 -0.00304 0.00000 -0.05021
W10 0.01376 0.00000 -0.00968
W11 -0.00165 0.00000 -0.05329
W12 0.01767 0.00000 -0.03802

W7 moved by -0.00173 0.00000 0.01490
Ga1 -0.00152 0.00000 -0.00142
Ga2 0.00075 0.00000 -0.00265
Ga3 -0.00008 0.00000 0.00490
Ga4 -0.00066 0.00000 0.00316
Ga5 0.00117 0.00000 0.00431
Ga6 -0.00064 0.00000 -0.00119
Ga7 0.00012 0.00000 0.00481
Ga8 0.00069 0.00000 0.00098
Lu1 0.00105 0.00000 -0.00129
Lu2 0.00005 0.00000 0.00186
Lu3 -0.00065 0.00000 -0.00147
Lu4 0.00058 0.00000 0.00447
W1 -0.00781 0.00000 -0.00756
W2 -0.01755 0.00000 0.05063
W3 -0.00143 0.00000 -0.00430
W4 0.00010 0.00000 0.00773
W5 -0.00156 0.00000 0.00751
W6 0.01156 0.00000 0.03385
W7 0.02640 0.00000 -0.30260
W8 0.01353 0.00000 0.04659
W9 0.00207 0.00000 0.05230
W10 -0.01153 0.00000 0.00926
W11 0.00134 0.00000 0.05276
W12 -0.01596 0.00000 0.03736

W8 moved by -0.01245 -0.00836 0.00000
Ga1 -0.03305 0.00235 -0.05319
Ga2 0.00007 -0.00037 -0.00048
Ga3 -0.00072 0.00031 0.00201
Ga4 -0.00148 -0.00019 0.00207
Ga5 -0.03387 0.00252 0.05038
Ga6 -0.00071 -0.00025 -0.00077
Ga7 0.00113 -0.00035 0.00241
Ga8 -0.00099 -0.00028 -0.00094
Lu1 -0.00210 -0.00383 -0.00167
Lu2 -0.00016 -0.00026 0.00304
Lu3 -0.01335 -0.00125 -0.00206
Lu4 -0.00124 0.00002 0.00066
W1 -0.02156 -0.00110 0.01298
W2 -0.06846 -0.00986 -0.00108
W3 -0.00297 0.00156 -0.00044
W4 -0.01771 -0.00353 -0.00009
W5 -0.02445 -0.03642 -0.00706
W6 -0.00364 0.00162 0.00037
W7 -0.02311 -0.00102 -0.01302
W8 0.25574 0.12950 -0.00214
W9 -0.00257 0.00202 0.00169
W10 0.01410 -0.03822 -0.00076
W11 -0.02785 -0.03838 0.00690
W12 0.00895 -0.00460 0.00118

W8 moved by 0.01245 0.00836 0.00000
Ga1 0.03404 -0.00260 0.05021
Ga2 0.00049 0.00035 -0.00085
Ga3 0.00067 -0.00031 0.00264
Ga4 0.00092 0.00021 -0.00071
Ga5 0.03278 -0.00229 -0.05293
Ga6 0.00034 0.00026 -0.00021
Ga7 -0.00098 0.00035 0.00175
Ga8 0.00136 0.00025 0.00195
Lu1 0.00202 0.00383 -0.00173
Lu2 0.00038 0.00027 0.00118
Lu3 0.01315 0.00125 -0.00179
Lu4 0.00131 -0.00002 0.00274
W1 0.02318 0.00122 -0.01375
W2 0.06779 0.00984 -0.00076
W3 0.00377 -0.00165 0.00214
W4 0.01716 0.00352 -0.00045
W5 0.02783 0.03859 0.00728
W6 0.00315 -0.00165 -0.00055
W7 0.02091 0.00093 0.01282
W8 -0.25494 -0.12953 -0.00214
W9 0.00161 -0.00189 0.00064
W10 -0.01296 0.03821 0.00037
W11 0.02456 0.03625 -0.00841
W12 -0.00855 0.00460 0.00054

W8 moved by 0.00173 0.00000 -0.01490
Ga1 -0.04646 0.00000 -0.05625
Ga2 0.00161 0.00000 -0.00251
Ga3 -0.00031 0.00000 0.00425
Ga4 -0.00382 0.00000 0.00176
Ga5 0.05527 0.00000 -0.06963
Ga6 -0.00120 0.00000 -0.00214
Ga7 -0.00011 0.00000 0.00332
Ga8 0.00403 0.00000 0.00169
Lu1 0.00026 0.00000 -0.00288
Lu2 0.00069 0.00000 0.00097
Lu3 0.00159 0.00000 -0.01006
Lu4 -0.00019 0.00000 0.00228
W1 0.02886 0.00000 -0.05320
W2 0.00888 0.00000 0.01683
W3 0.00045 0.00000 -0.00082
W4 0.00238 0.00000 0.00318
W5 0.01720 0.00000 -0.02528
W6 0.00039 0.00000 -0.00495
W7 -0.02255 0.00000 -0.04849
W8 -0.03474 0.00000 0.33014
W9 0.00046 0.00000 -0.00073
W10 -0.00175 0.00000 -0.05136
W11 -0.01004 0.00000 -0.02789
W12 -0.00091 0.00000 -0.00823

W8 moved by -0.00173 0.00000 0.01490
Ga1 0.04874 0.00000 0.05395
Ga2 -0.00098 0.00000 0.00112
Ga3 0.00027 0.00000 0.00039
Ga4 0.00342 0.00000 -0.00027
Ga5 -0.05851 0.00000 0.06898
Ga6 0.00079 0.00000 0.00111
Ga7 0.00025 0.00000 0.00082
Ga8 -0.00383 0.00000 -0.00053
Lu1 -0.00032 0.00000 0.00014
Lu2 -0.00046 0.00000 0.00323
Lu3 -0.00183 0.00000 0.00604
Lu4 0.00022 0.00000 0.00111
W1 -0.02612 0.00000 0.05023
W2 -0.00963 0.00000 -0.01857
W3 0.00031 0.00000 0.00253
W4 -0.00284 0.00000 -0.00275
W5 -0.01633 0.00000 0.02559
W6 -0.00078 0.00000 0.00469
W7 0.01969 0.00000 0.04673
W8 0.03634 0.00000 -0.33497
W9 -0.00137 0.00000 0.00306
W10 0.00273 0.00000 0.05108
W11 0.00900 0.00000 0.02663
W12 0.00125 0.00000 0.00965

W11 moved by -0.01245 -0.00836 0.00000
Ga1 -0.00726 -0.00089 -0.00286
Ga2 0.00106 0.00002 -0.00039
Ga3 0.00003 -0.00007 0.00215
Ga4 -0.00047 -0.00025 0.00103
Ga5 0.00326 -0.01963 -0.00211
Ga6 0.00003 0.00017 -0.00075
Ga7 -0.00002 0.00011 0.00205
Ga8 -0.00112 -0.00069 0.00061
Lu1 -0.01083 -0.00122 -0.01521
Lu2 0.00014 -0.00019 0.00227
Lu3 -0.01093 -0.00121 0.01225
Lu4 0.00064 -0.00027 0.00141
W1 -0.00993 -0.00208 -0.00058
W2 -0.02758 -0.03889 0.00942
W3 -0.00267 0.00164 0.00079
W4 -0.01675 -0.00231 -0.01193
W5 -0.07403 -0.01756 -0.00021
W6 -0.00444 0.00156 -0.00013
W7 0.00984 -0.02372 0.00024
W8 -0.02431 -0.03624 -0.01236
W9 0.00833 -0.00460 0.00130
W10 -0.01532 -0.00198 0.01156
W11 0.18628 0.14688 0.00061
W12 -0.00396 0.00143 0.00083

W11 moved by 0.01245 0.00836 0.00000
Ga1 0.00731 0.00091 -0.00149
Ga2 -0.00047 -0.00002 -0.00105
Ga3 -0.00008 0.00005 0.00246
Ga4 -0.00010 0.00025 0.00031
Ga5 -0.00339 0.01963 -0.00147
Ga6 -0.00037 -0.00017 -0.00026
Ga7 0.00017 -0.00009 0.00212
Ga8 0.00149 0.00069 0.00041
Lu1 0.01109 0.00131 0.01237
Lu2 0.00007 0.00018 0.00194
Lu3 0.01035 0.00114 -0.01588
Lu4 -0.00057 0.00027 0.00202
W1 0.01047 0.00206 0.00035
W2 0.02400 0.03674 -0.01147
W3 0.00334 -0.00164 0.00099
W4 0.01546 0.00202 0.01129
W5 0.07452 0.01759 0.00022
W6 0.00392 -0.00154 -0.00009
W7 -0.01099 0.02373 0.00032
W8 0.02808 0.03838 0.00963
W9 -0.00917 0.00460 0.00107
W10 0.01722 0.00229 -0.01275
W11 -0.18676 -0.14693 -0.00174
W12 0.00441 -0.00147 0.00072

W11 moved by 0.00173 0.00000 -0.01490
Ga1 0.00221 0.00000 -0.00525
Ga2 0.00009 0.00000 0.00101
Ga3 -0.00088 0.00000 0.00271
Ga4 -0.00028 0.00000 -0.00106
Ga5 -0.00213 0.00000 -0.03069
Ga6 0.00074 0.00000 -0.00104
Ga7 0.00084 0.00000 0.00295
Ga8 -0.00157 0.00000 -0.00273
Lu1 -0.00264 0.00000 -0.01396
Lu2 0.00143 0.00000 0.00405
Lu3 0.00506 0.00000 -0.01831
Lu4 -0.00050 0.00000 0.00381
W1 0.00195 0.00000 -0.00674
W2 -0.00657 0.00000 -0.02810
W3 0.00008 0.00000 -0.00340
W4 -0.01293 0.00000 -0.03296
W5 0.01067 0.00000 0.00351
W6 0.00002 0.00000 0.00027
W7 -0.00173 0.00000 -0.05339
W8 0.01340 0.00000 -0.02562
W9 -0.00127 0.00000 -0.00796
W10 0.01803 0.00000 -0.03900
W11 -0.02486 0.00000 0.25167
W12 0.00083 0.00000 0.00023

W11 moved by -0.00173 0.00000 0.01490
Ga1 -0.00221 0.00000 0.00063
Ga2 0.00045 0.00000 -0.00244
Ga3 0.00080 0.00000 0.00191
Ga4 -0.00021 0.00000 0.00241
Ga5 0.00198 0.00000 0.02767
Ga6 -0.00111 0.00000 0.00010
Ga7 -0.00065 0.00000 0.00126
Ga8 0.00190 0.00000 0.00386
Lu1 0.00292 0.00000 0.01157
Lu2 -0.00125 0.00000 0.00013
Lu3 -0.00577 0.00000 0.01535
Lu4 0.00058 0.00000 -0.00043
W1 -0.00133 0.00000 0.00698
W2 0.00572 0.00000 0.02705
W3 0.00069 0.00000 0.00519
W4 0.01162 0.00000 0.03115
W5 -0.01017 0.00000 -0.00352
W6 -0.00046 0.00000 -0.00028
W7 0.00053 0.00000 0.05258
W8 -0.01220 0.00000 0.02369
W9 0.00040 0.00000 0.00987
W10 -0.01598 0.00000 0.03634
W11 0.02423 0.00000 -0.25266
W12 -0.00046 0.00000 0.00157
```

### The stretched cell

Its vectors, as rows in Å, are:

```
  0.0000   -4.4222    0.0000
 -6.5924    0.0000   -0.0005
  1.6525    0.0000  -14.2319
```

It returned this stress in GPa, positive in tension:

```
 2.0083   0.0000  -0.0019
 0.0000   2.0045   0.0000
-0.0019   0.0000   1.9944
```

So its pressure is -2.0025 GPa from the relaxed cell's 0.0001, at a volume +1.20% from it. The largest force left on an atom is 2.8 meV/Å. Its displaced cells returned these forces in eV/Å, with the shifts in Å:

```
at rest
Ga1 0.00020 0.00000 -0.00274
Ga2 -0.00011 0.00000 -0.00081
Ga3 -0.00020 0.00000 0.00274
Ga4 0.00011 0.00000 0.00081
Ga5 -0.00020 0.00000 -0.00254
Ga6 0.00018 0.00000 -0.00065
Ga7 0.00020 0.00000 0.00254
Ga8 -0.00018 0.00000 0.00065
Lu1 0.00002 0.00000 -0.00177
Lu2 0.00015 0.00000 0.00240
Lu3 -0.00015 0.00000 -0.00240
Lu4 -0.00002 0.00000 0.00177
W1 0.00033 0.00000 0.00045
W2 -0.00036 0.00000 -0.00130
W3 0.00036 0.00000 0.00130
W4 -0.00033 0.00000 -0.00045
W5 0.00025 0.00000 0.00036
W6 -0.00025 0.00000 -0.00036
W7 -0.00044 0.00000 0.00067
W8 0.00019 0.00000 -0.00249
W9 -0.00019 0.00000 0.00249
W10 0.00044 0.00000 -0.00067
W11 -0.00026 0.00000 -0.00040
W12 0.00026 0.00000 0.00040

Ga1 moved by -0.01246 -0.00836 0.00000
Ga1 0.11539 0.06482 0.00873
Ga2 -0.00051 -0.00068 0.00015
Ga3 -0.00070 -0.00040 0.00284
Ga4 -0.00057 0.00005 -0.00617
Ga5 -0.00838 -0.00090 -0.00204
Ga6 -0.00005 0.00019 -0.00066
Ga7 0.00002 -0.00009 0.00277
Ga8 -0.00262 -0.00048 -0.00161
Lu1 -0.01831 -0.02615 0.01250
Lu2 0.00031 -0.00050 0.00346
Lu3 -0.01834 -0.02164 -0.01602
Lu4 -0.00059 -0.00020 0.00206
W1 0.00358 0.00028 0.00116
W2 -0.02909 0.00155 0.03153
W3 0.00123 -0.00044 0.00149
W4 -0.00077 0.00001 -0.00092
W5 0.00326 -0.01789 0.00149
W6 -0.00034 -0.00002 -0.00033
W7 -0.00378 0.00084 0.00157
W8 -0.03177 0.00230 -0.04372
W9 -0.00089 0.00029 0.00218
W10 -0.00024 -0.00010 -0.00074
W11 -0.00718 -0.00081 0.00059
W12 0.00034 -0.00004 -0.00031

Ga1 moved by 0.01246 0.00836 0.00000
Ga1 -0.11485 -0.06473 -0.01215
Ga2 0.00030 0.00067 -0.00178
Ga3 0.00030 0.00040 0.00266
Ga4 0.00065 -0.00007 0.00749
Ga5 0.00798 0.00090 -0.00300
Ga6 0.00041 -0.00018 -0.00062
Ga7 0.00037 0.00009 0.00232
Ga8 0.00225 0.00047 0.00292
Lu1 0.01763 0.02460 -0.01545
Lu2 0.00001 0.00050 0.00136
Lu3 0.01874 0.02309 0.01178
Lu4 0.00057 0.00020 0.00150
W1 -0.00292 -0.00028 -0.00023
W2 0.02900 -0.00183 -0.03531
W3 -0.00050 0.00044 0.00110
W4 0.00012 -0.00001 0.00001
W5 -0.00276 0.01789 -0.00132
W6 -0.00018 0.00002 -0.00040
W7 0.00292 -0.00084 -0.00017
W8 0.03151 -0.00199 0.03747
W9 0.00052 -0.00028 0.00278
W10 0.00109 0.00009 -0.00062
W11 0.00666 0.00081 -0.00142
W12 0.00018 0.00004 0.00109

Ga1 moved by 0.00173 0.00000 -0.01490
Ga1 -0.00387 0.00000 0.22013
Ga2 -0.00006 0.00000 -0.00406
Ga3 -0.00002 0.00000 0.00281
Ga4 -0.00663 0.00000 -0.05189
Ga5 0.00041 0.00000 -0.00169
Ga6 0.00077 0.00000 -0.00125
Ga7 0.00024 0.00000 0.00176
Ga8 -0.00068 0.00000 -0.00141
Lu1 0.01945 0.00000 -0.01100
Lu2 0.00089 0.00000 0.00114
Lu3 -0.01542 0.00000 -0.00667
Lu4 0.00007 0.00000 0.00374
W1 0.00001 0.00000 -0.00581
W2 0.05884 0.00000 -0.06153
W3 0.00041 0.00000 0.00252
W4 0.00179 0.00000 -0.00245
W5 0.00030 0.00000 -0.02673
W6 -0.00025 0.00000 0.00040
W7 -0.00016 0.00000 -0.00057
W8 -0.05445 0.00000 -0.05596
W9 -0.00045 0.00000 0.00447
W10 -0.00116 0.00000 -0.00343
W11 -0.00010 0.00000 -0.00336
W12 0.00006 0.00000 0.00084

Ga1 moved by -0.00173 0.00000 0.01490
Ga1 0.00316 0.00000 -0.22384
Ga2 -0.00011 0.00000 0.00262
Ga3 -0.00038 0.00000 0.00268
Ga4 0.00734 0.00000 0.05693
Ga5 -0.00078 0.00000 -0.00337
Ga6 -0.00042 0.00000 -0.00005
Ga7 0.00015 0.00000 0.00330
Ga8 0.00032 0.00000 0.00272
Lu1 -0.01953 0.00000 0.00741
Lu2 -0.00051 0.00000 0.00370
Lu3 0.01507 0.00000 0.00179
Lu4 -0.00014 0.00000 -0.00019
W1 0.00064 0.00000 0.00665
W2 -0.05677 0.00000 0.05617
W3 0.00031 0.00000 0.00013
W4 -0.00242 0.00000 0.00152
W5 0.00017 0.00000 0.02657
W6 -0.00027 0.00000 -0.00109
W7 -0.00071 0.00000 0.00204
W8 0.05273 0.00000 0.04914
W9 0.00006 0.00000 0.00053
W10 0.00201 0.00000 0.00206
W11 -0.00039 0.00000 0.00265
W12 0.00047 0.00000 -0.00006

Ga2 moved by -0.01246 -0.00836 0.00000
Ga1 -0.00020 -0.00067 -0.00275
Ga2 0.05577 0.06321 -0.00574
Ga3 -0.00090 0.00005 -0.00334
Ga4 -0.00436 -0.04326 0.00918
Ga5 -0.00051 0.00025 -0.00286
Ga6 -0.02448 -0.00223 -0.00107
Ga7 -0.00206 -0.00055 0.00314
Ga8 -0.00720 -0.00113 0.00231
Lu1 -0.00208 -0.00014 -0.01358
Lu2 -0.00380 -0.01310 0.01531
Lu3 -0.00451 0.00159 -0.00112
Lu4 -0.00349 -0.00258 0.00076
W1 0.00108 -0.00006 0.00030
W2 -0.00099 -0.00010 -0.00053
W3 -0.00006 -0.00040 0.00163
W4 -0.00055 0.00003 -0.00020
W5 0.00054 0.00016 -0.00025
W6 -0.00158 -0.00056 0.00091
W7 -0.00036 0.00026 0.00033
W8 0.00000 -0.00036 -0.00157
W9 -0.00134 -0.00019 -0.00036
W10 0.00065 0.00004 -0.00040
W11 0.00037 0.00000 -0.00036
W12 0.00006 -0.00025 0.00024

Ga2 moved by 0.01246 0.00836 0.00000
Ga1 0.00060 0.00068 -0.00269
Ga2 -0.05424 -0.06421 0.00478
Ga3 0.00032 -0.00007 0.00848
Ga4 0.00452 0.04451 -0.00834
Ga5 0.00011 -0.00025 -0.00220
Ga6 0.02341 0.00231 -0.00020
Ga7 0.00248 0.00056 0.00194
Ga8 0.00687 0.00116 -0.00102
Lu1 0.00216 0.00019 0.00987
Lu2 0.00384 0.01249 -0.01009
Lu3 0.00419 -0.00163 -0.00369
Lu4 0.00356 0.00285 0.00285
W1 -0.00040 0.00006 0.00060
W2 0.00026 0.00010 -0.00211
W3 0.00079 0.00041 0.00110
W4 -0.00011 -0.00004 -0.00072
W5 -0.00003 -0.00016 0.00096
W6 0.00107 0.00057 -0.00163
W7 -0.00052 -0.00027 0.00103
W8 0.00039 0.00035 -0.00344
W9 0.00094 0.00020 0.00542
W10 0.00022 -0.00004 -0.00099
W11 -0.00090 0.00001 -0.00044
W12 0.00048 0.00024 0.00055

Ga2 moved by 0.00173 0.00000 -0.01490
Ga1 0.00141 0.00000 -0.00597
Ga2 -0.01418 0.00000 0.13042
Ga3 -0.00798 0.00000 -0.05012
Ga4 0.01128 0.00000 -0.02091
Ga5 -0.00012 0.00000 -0.00314
Ga6 0.00395 0.00000 -0.00445
Ga7 0.00329 0.00000 0.00011
Ga8 -0.00140 0.00000 -0.00035
Lu1 -0.01051 0.00000 -0.02235
Lu2 0.01189 0.00000 -0.00917
Lu3 -0.00040 0.00000 -0.00774
Lu4 -0.00052 0.00000 -0.00012
W1 0.00029 0.00000 0.00079
W2 0.00055 0.00000 -0.00278
W3 0.00055 0.00000 0.00111
W4 -0.00041 0.00000 -0.00113
W5 0.00063 0.00000 0.00039
W6 -0.00005 0.00000 -0.00364
W7 -0.00073 0.00000 0.00259
W8 0.00040 0.00000 -0.00440
W9 0.00160 0.00000 0.00432
W10 -0.00028 0.00000 -0.00315
W11 0.00006 0.00000 0.00115
W12 0.00068 0.00000 -0.00147

Ga2 moved by -0.00173 0.00000 0.01490
Ga1 -0.00100 0.00000 0.00043
Ga2 0.01366 0.00000 -0.13450
Ga3 0.00819 0.00000 0.05895
Ga4 -0.01090 0.00000 0.02273
Ga5 -0.00029 0.00000 -0.00195
Ga6 -0.00345 0.00000 0.00309
Ga7 -0.00293 0.00000 0.00498
Ga8 0.00106 0.00000 0.00164
Lu1 0.00997 0.00000 0.01790
Lu2 -0.01181 0.00000 0.01408
Lu3 0.00036 0.00000 0.00256
Lu4 0.00042 0.00000 0.00359
W1 0.00038 0.00000 0.00011
W2 -0.00129 0.00000 0.00017
W3 0.00019 0.00000 0.00163
W4 -0.00025 0.00000 0.00022
W5 -0.00011 0.00000 0.00028
W6 -0.00045 0.00000 0.00313
W7 -0.00016 0.00000 -0.00124
W8 0.00001 0.00000 -0.00059
W9 -0.00201 0.00000 0.00075
W10 0.00116 0.00000 0.00177
W11 -0.00059 0.00000 -0.00194
W12 -0.00014 0.00000 0.00222

Ga5 moved by -0.01246 -0.00836 0.00000
Ga1 -0.00797 -0.00090 -0.00317
Ga2 -0.00041 0.00025 -0.00077
Ga3 -0.00038 -0.00009 0.00276
Ga4 -0.00217 -0.00055 0.00315
Ga5 0.11458 0.06499 -0.01198
Ga6 -0.00034 -0.00060 -0.00151
Ga7 -0.00031 -0.00051 0.00228
Ga8 -0.00057 -0.00004 0.00717
Lu1 -0.01751 -0.02473 -0.01561
Lu2 0.00094 -0.00016 0.00146
Lu3 -0.01928 -0.02311 0.01171
Lu4 -0.00119 -0.00051 0.00147
W1 -0.00329 0.00089 -0.00055
W2 -0.02951 0.00186 -0.03539
W3 -0.00045 0.00016 0.00127
W4 -0.00083 0.00018 0.00031
W5 -0.00674 -0.00088 -0.00080
W6 -0.00020 -0.00001 -0.00008
W7 0.00291 -0.00004 0.00005
W8 -0.03091 0.00192 0.03746
W9 0.00086 -0.00037 0.00242
W10 -0.00018 0.00005 -0.00075
W11 0.00274 -0.01793 -0.00192
W12 0.00023 0.00014 0.00102

Ga5 moved by 0.01246 0.00836 0.00000
Ga1 0.00839 0.00090 -0.00227
Ga2 0.00021 -0.00025 -0.00084
Ga3 -0.00002 0.00009 0.00273
Ga4 0.00237 0.00056 -0.00152
Ga5 -0.11513 -0.06508 0.00895
Ga6 0.00071 0.00061 0.00022
Ga7 0.00070 0.00051 0.00281
Ga8 0.00034 0.00006 -0.00618
Lu1 0.01827 0.02628 0.01267
Lu2 -0.00064 0.00016 0.00335
Lu3 0.01827 0.02165 -0.01595
Lu4 0.00114 0.00051 0.00210
W1 0.00395 -0.00089 0.00151
W2 0.02814 -0.00159 0.03161
W3 0.00117 -0.00016 0.00132
W4 0.00014 -0.00019 -0.00122
W5 0.00724 0.00088 0.00148
W6 -0.00030 0.00000 -0.00065
W7 -0.00377 0.00004 0.00132
W8 0.03193 -0.00223 -0.04372
W9 -0.00124 0.00037 0.00254
W10 0.00108 -0.00004 -0.00060
W11 -0.00325 0.01792 0.00058
W12 0.00030 -0.00013 -0.00023

Ga5 moved by 0.00173 0.00000 -0.01490
Ga1 0.00191 0.00000 -0.00177
Ga2 -0.00045 0.00000 -0.00146
Ga3 0.00010 0.00000 0.00199
Ga4 0.00112 0.00000 -0.00185
Ga5 -0.02889 0.00000 0.22260
Ga6 0.00007 0.00000 -0.00365
Ga7 -0.00005 0.00000 0.00285
Ga8 0.00693 0.00000 -0.05344
Lu1 -0.01443 0.00000 -0.00739
Lu2 -0.00080 0.00000 0.00212
Lu3 0.02008 0.00000 -0.01049
Lu4 0.00009 0.00000 0.00316
W1 0.00096 0.00000 -0.00057
W2 -0.05104 0.00000 -0.05171
W3 0.00045 0.00000 0.00290
W4 -0.00233 0.00000 -0.00272
W5 0.00200 0.00000 -0.00199
W6 -0.00020 0.00000 0.00022
W7 -0.00099 0.00000 -0.00560
W8 0.06404 0.00000 -0.06766
W9 0.00005 0.00000 0.00385
W10 0.00217 0.00000 -0.00314
W11 -0.00103 0.00000 -0.02746
W12 0.00024 0.00000 0.00123

Ga5 moved by -0.00173 0.00000 0.01490
Ga1 -0.00151 0.00000 -0.00371
Ga2 0.00025 0.00000 -0.00017
Ga3 -0.00049 0.00000 0.00347
Ga4 -0.00095 0.00000 0.00350
Ga5 0.02813 0.00000 -0.22607
Ga6 0.00025 0.00000 0.00252
Ga7 0.00045 0.00000 0.00224
Ga8 -0.00767 0.00000 0.05838
Lu1 0.01440 0.00000 0.00376
Lu2 0.00102 0.00000 0.00271
Lu3 -0.02054 0.00000 0.00564
Lu4 -0.00011 0.00000 0.00041
W1 -0.00030 0.00000 0.00160
W2 0.04840 0.00000 0.04751
W3 0.00029 0.00000 -0.00026
W4 0.00163 0.00000 0.00179
W5 -0.00146 0.00000 0.00279
W6 -0.00031 0.00000 -0.00097
W7 0.00010 0.00000 0.00689
W8 -0.06062 0.00000 0.05965
W9 -0.00042 0.00000 0.00117
W10 -0.00127 0.00000 0.00177
W11 0.00046 0.00000 0.02578
W12 0.00028 0.00000 -0.00041

Ga6 moved by -0.01246 -0.00836 0.00000
Ga1 -0.00003 0.00018 -0.00226
Ga2 -0.02333 -0.00231 -0.00048
Ga3 -0.00264 -0.00048 0.00204
Ga4 -0.00695 -0.00116 -0.00104
Ga5 -0.00073 -0.00061 -0.00266
Ga6 0.05454 0.06432 0.00529
Ga7 -0.00017 -0.00004 0.00841
Ga8 -0.00475 -0.04456 -0.00847
Lu1 -0.00216 -0.00017 0.00987
Lu2 -0.00381 -0.01255 -0.00998
Lu3 -0.00452 0.00164 -0.00388
Lu4 -0.00343 -0.00288 0.00293
W1 0.00085 0.00023 0.00031
W2 -0.00063 -0.00014 -0.00208
W3 0.00012 -0.00044 0.00083
W4 -0.00010 0.00012 -0.00039
W5 0.00095 0.00005 -0.00007
W6 -0.00057 -0.00024 0.00026
W7 -0.00020 0.00004 0.00106
W8 -0.00029 -0.00026 -0.00324
W9 -0.00131 -0.00025 0.00539
W10 0.00016 -0.00006 -0.00106
W11 -0.00005 0.00017 0.00035
W12 -0.00097 -0.00061 -0.00113

Ga6 moved by 0.01246 0.00836 0.00000
Ga1 0.00043 -0.00018 -0.00320
Ga2 0.02456 0.00223 -0.00111
Ga3 0.00223 0.00047 0.00344
Ga4 0.00711 0.00113 0.00265
Ga5 0.00033 0.00060 -0.00238
Ga6 -0.05592 -0.06333 -0.00592
Ga7 0.00074 0.00007 -0.00367
Ga8 0.00445 0.04330 0.00898
Lu1 0.00216 0.00013 -0.01358
Lu2 0.00438 0.01316 0.01521
Lu3 0.00423 -0.00160 -0.00093
Lu4 0.00327 0.00262 0.00068
W1 -0.00018 -0.00022 0.00059
W2 -0.00011 0.00014 -0.00056
W3 0.00063 0.00044 0.00190
W4 -0.00058 -0.00012 -0.00055
W5 -0.00042 -0.00006 0.00079
W6 0.00004 0.00025 -0.00097
W7 -0.00066 -0.00004 0.00029
W8 0.00065 0.00026 -0.00177
W9 0.00095 0.00025 -0.00033
W10 0.00070 0.00007 -0.00031
W11 -0.00047 -0.00017 -0.00116
W12 0.00148 0.00061 0.00191

Ga6 moved by 0.00173 0.00000 -0.01490
Ga1 0.00022 0.00000 -0.00342
Ga2 0.00264 0.00000 -0.00469
Ga3 -0.00257 0.00000 0.00047
Ga4 0.00307 0.00000 0.00030
Ga5 -0.00116 0.00000 -0.00576
Ga6 -0.00070 0.00000 0.12881
Ga7 0.00800 0.00000 -0.05150
Ga8 -0.01007 0.00000 -0.01844
Lu1 0.01113 0.00000 -0.02566
Lu2 -0.01044 0.00000 -0.00633
Lu3 0.00116 0.00000 -0.00758
Lu4 0.00154 0.00000 -0.00002
W1 0.00022 0.00000 0.00170
W2 -0.00119 0.00000 -0.00221
W3 0.00041 0.00000 0.00152
W4 0.00041 0.00000 -0.00286
W5 -0.00052 0.00000 0.00202
W6 -0.00067 0.00000 -0.00238
W7 -0.00023 0.00000 0.00130
W8 -0.00002 0.00000 -0.00406
W9 -0.00175 0.00000 0.00322
W10 0.00054 0.00000 -0.00109
W11 -0.00056 0.00000 -0.00103
W12 0.00055 0.00000 -0.00231

Ga6 moved by -0.00173 0.00000 0.01490
Ga1 0.00020 0.00000 -0.00208
Ga2 -0.00298 0.00000 0.00305
Ga3 0.00217 0.00000 0.00503
Ga4 -0.00287 0.00000 0.00131
Ga5 0.00076 0.00000 0.00061
Ga6 0.00129 0.00000 -0.13271
Ga7 -0.00811 0.00000 0.06015
Ga8 0.00951 0.00000 0.02006
Lu1 -0.01039 0.00000 0.02091
Lu2 0.01088 0.00000 0.01113
Lu3 -0.00164 0.00000 0.00252
Lu4 -0.00159 0.00000 0.00354
W1 0.00045 0.00000 -0.00079
W2 0.00046 0.00000 -0.00039
W3 0.00031 0.00000 0.00123
W4 -0.00110 0.00000 0.00193
W5 0.00103 0.00000 -0.00131
W6 0.00014 0.00000 0.00161
W7 -0.00062 0.00000 0.00005
W8 0.00038 0.00000 -0.00092
W9 0.00139 0.00000 0.00185
W10 0.00034 0.00000 -0.00027
W11 0.00003 0.00000 0.00020
W12 -0.00003 0.00000 0.00330

Lu1 moved by -0.01246 -0.00836 0.00000
Ga1 -0.01740 -0.02462 0.01120
Ga2 -0.00220 -0.00018 -0.00958
Ga3 -0.00077 -0.00020 0.00276
Ga4 -0.00330 -0.00263 0.00009
Ga5 -0.01845 -0.02627 -0.01694
Ga6 -0.00200 -0.00014 0.00813
Ga7 -0.00097 -0.00052 0.00249
Ga8 -0.00365 -0.00283 0.00165
Lu1 0.13421 0.07172 -0.00110
Lu2 0.00032 -0.00008 0.00196
Lu3 -0.05230 -0.00319 -0.00235
Lu4 -0.00306 -0.00059 0.00203
W1 0.00137 -0.00030 0.00127
W2 -0.01284 -0.00153 -0.00132
W3 -0.00084 -0.00015 0.00168
W4 0.00045 -0.00045 -0.00046
W5 -0.00982 -0.00127 0.00269
W6 -0.00053 -0.00008 -0.00005
W7 0.00044 -0.00020 -0.00005
W8 -0.00168 -0.00347 -0.00244
W9 -0.00138 0.00004 0.00224
W10 0.00424 -0.00150 -0.00070
W11 -0.01063 -0.00128 -0.00319
W12 0.00080 -0.00028 -0.00002

Lu1 moved by 0.01246 0.00836 0.00000
Ga1 0.01853 0.02614 -0.01722
Ga2 0.00204 0.00015 0.00803
Ga3 0.00038 0.00020 0.00272
Ga4 0.00375 0.00280 0.00169
Ga5 0.01733 0.02474 0.01133
Ga6 0.00231 0.00017 -0.00935
Ga7 0.00136 0.00051 0.00259
Ga8 0.00305 0.00267 -0.00020
Lu1 -0.13415 -0.07171 -0.00130
Lu2 -0.00001 0.00009 0.00281
Lu3 0.05200 0.00320 -0.00243
Lu4 0.00301 0.00059 0.00152
W1 -0.00068 0.00028 -0.00039
W2 0.01211 0.00153 -0.00140
W3 0.00156 0.00016 0.00095
W4 -0.00113 0.00045 -0.00039
W5 0.01059 0.00127 -0.00225
W6 0.00003 0.00009 -0.00064
W7 -0.00132 0.00021 0.00137
W8 0.00206 0.00347 -0.00243
W9 0.00101 -0.00004 0.00278
W10 -0.00336 0.00150 -0.00069
W11 0.00983 0.00127 0.00211
W12 -0.00029 0.00027 0.00080

Lu1 moved by 0.00173 0.00000 -0.01490
Ga1 0.01949 0.00000 -0.01189
Ga2 -0.01356 0.00000 -0.02088
Ga3 0.00024 0.00000 0.00473
Ga4 -0.00068 0.00000 -0.00108
Ga5 -0.01460 0.00000 -0.00799
Ga6 0.01416 0.00000 -0.02291
Ga7 -0.00005 0.00000 0.00386
Ga8 0.00162 0.00000 -0.00109
Lu1 -0.01860 0.00000 0.09481
Lu2 -0.00022 0.00000 0.00104
Lu3 0.00709 0.00000 0.00205
Lu4 0.00071 0.00000 -0.00508
W1 0.00275 0.00000 -0.00035
W2 0.00135 0.00000 -0.00811
W3 0.00195 0.00000 -0.00120
W4 -0.00006 0.00000 -0.00067
W5 0.01702 0.00000 -0.01305
W6 0.00017 0.00000 0.00233
W7 -0.00316 0.00000 0.00006
W8 0.00048 0.00000 -0.00358
W9 -0.00123 0.00000 0.00318
W10 -0.00066 0.00000 -0.00363
W11 -0.01397 0.00000 -0.01319
W12 -0.00027 0.00000 0.00264

Lu1 moved by -0.00173 0.00000 0.01490
Ga1 -0.01892 0.00000 0.00658
Ga2 0.01390 0.00000 0.02018
Ga3 -0.00058 0.00000 0.00074
Ga4 0.00085 0.00000 0.00270
Ga5 0.01424 0.00000 0.00317
Ga6 -0.01450 0.00000 0.02283
Ga7 0.00038 0.00000 0.00119
Ga8 -0.00200 0.00000 0.00241
Lu1 0.01845 0.00000 -0.09887
Lu2 0.00052 0.00000 0.00373
Lu3 -0.00739 0.00000 -0.00683
Lu4 -0.00075 0.00000 0.00870
W1 -0.00202 0.00000 0.00119
W2 -0.00202 0.00000 0.00549
W3 -0.00122 0.00000 0.00383
W4 -0.00063 0.00000 -0.00015
W5 -0.01605 0.00000 0.01276
W6 -0.00065 0.00000 -0.00297
W7 0.00222 0.00000 0.00123
W8 -0.00008 0.00000 -0.00181
W9 0.00085 0.00000 0.00181
W10 0.00150 0.00000 0.00221
W11 0.01314 0.00000 0.01163
W12 0.00076 0.00000 -0.00175

Lu2 moved by -0.01246 -0.00836 0.00000
Ga1 0.00035 -0.00049 -0.00214
Ga2 -0.00382 -0.01247 0.00849
Ga3 -0.01839 -0.02166 -0.01189
Ga4 -0.00420 0.00158 -0.00007
Ga5 0.00060 -0.00017 -0.00321
Ga6 -0.00401 -0.01318 -0.01021
Ga7 -0.01893 -0.02308 0.01761
Ga8 -0.00460 0.00166 0.00125
Lu1 0.00019 -0.00009 -0.00205
Lu2 0.13944 0.07810 0.00210
Lu3 -0.00529 0.00200 -0.00195
Lu4 -0.05217 -0.00319 0.00180
W1 0.00338 -0.00138 0.00040
W2 -0.00023 0.00031 -0.00176
W3 -0.00229 -0.00272 0.00129
W4 0.00072 -0.00017 -0.00102
W5 0.00098 -0.00065 -0.00074
W6 -0.01001 -0.00104 -0.00266
W7 -0.00027 -0.00043 0.00073
W8 0.00008 -0.00019 -0.00209
W9 -0.01305 -0.00116 0.00243
W10 0.00175 -0.00021 -0.00009
W11 -0.00024 -0.00017 0.00067
W12 -0.00997 -0.00118 0.00311

Lu2 moved by 0.01246 0.00836 0.00000
Ga1 0.00005 0.00051 -0.00335
Ga2 0.00381 0.01312 -0.01044
Ga3 0.01869 0.02307 0.01791
Ga4 0.00450 -0.00165 0.00158
Ga5 -0.00099 0.00015 -0.00187
Ga6 0.00417 0.01253 0.00857
Ga7 0.01863 0.02168 -0.01200
Ga8 0.00415 -0.00159 -0.00007
Lu1 -0.00015 0.00008 -0.00147
Lu2 -0.13914 -0.07810 0.00198
Lu3 0.00498 -0.00200 -0.00287
Lu4 0.05213 0.00320 0.00180
W1 -0.00271 0.00138 0.00053
W2 -0.00051 -0.00031 -0.00088
W3 0.00302 0.00272 0.00117
W4 -0.00137 0.00016 0.00013
W5 -0.00047 0.00065 0.00147
W6 0.00975 0.00103 0.00224
W7 -0.00060 0.00044 0.00058
W8 0.00032 0.00019 -0.00291
W9 0.01267 0.00117 0.00266
W10 -0.00091 0.00021 -0.00123
W11 -0.00028 0.00018 -0.00148
W12 0.01024 0.00119 -0.00202

Lu2 moved by 0.00173 0.00000 -0.01490
Ga1 0.00146 0.00000 -0.00396
Ga2 0.01577 0.00000 -0.01212
Ga3 -0.01429 0.00000 -0.00146
Ga4 0.00234 0.00000 -0.00422
Ga5 -0.00145 0.00000 -0.00288
Ga6 -0.01441 0.00000 -0.00987
Ga7 0.01928 0.00000 -0.00574
Ga8 -0.00139 0.00000 -0.00482
Lu1 -0.00051 0.00000 -0.00308
Lu2 -0.01904 0.00000 0.08889
Lu3 0.00112 0.00000 -0.00942
Lu4 0.00728 0.00000 0.00621
W1 -0.00050 0.00000 -0.00232
W2 -0.00178 0.00000 -0.00151
W3 0.00055 0.00000 -0.00021
W4 -0.00335 0.00000 -0.00133
W5 -0.00001 0.00000 0.00197
W6 -0.01399 0.00000 -0.01362
W7 0.00007 0.00000 0.00051
W8 0.00132 0.00000 -0.00343
W9 0.00140 0.00000 -0.00535
W10 0.00327 0.00000 -0.00099
W11 0.00001 0.00000 0.00150
W12 0.01687 0.00000 -0.01276

Lu2 moved by -0.00173 0.00000 0.01490
Ga1 -0.00101 0.00000 -0.00152
Ga2 -0.01567 0.00000 0.01024
Ga3 0.01381 0.00000 0.00672
Ga4 -0.00196 0.00000 0.00550
Ga5 0.00103 0.00000 -0.00221
Ga6 0.01457 0.00000 0.00848
Ga7 -0.01901 0.00000 0.01066
Ga8 0.00093 0.00000 0.00587
Lu1 0.00055 0.00000 -0.00035
Lu2 0.01953 0.00000 -0.08487
Lu3 -0.00141 0.00000 0.00456
Lu4 -0.00730 0.00000 -0.00268
W1 0.00120 0.00000 0.00334
W2 0.00105 0.00000 -0.00117
W3 0.00016 0.00000 0.00317
W4 0.00277 0.00000 0.00046
W5 0.00056 0.00000 -0.00131
W6 0.01378 0.00000 0.01367
W7 -0.00093 0.00000 0.00075
W8 -0.00094 0.00000 -0.00157
W9 -0.00185 0.00000 0.01036
W10 -0.00249 0.00000 -0.00030
W11 -0.00056 0.00000 -0.00236
W12 -0.01683 0.00000 0.01456

W1 moved by -0.01246 -0.00836 0.00000
Ga1 0.00344 0.00027 -0.00261
Ga2 0.00064 -0.00006 -0.00075
Ga3 -0.00060 0.00001 0.00440
Ga4 -0.00012 0.00004 0.00072
Ga5 -0.00381 0.00089 -0.00243
Ga6 0.00069 0.00023 -0.00068
Ga7 -0.00033 0.00019 0.00078
Ga8 0.00007 0.00012 0.00132
Lu1 0.00102 -0.00028 0.00038
Lu2 0.00320 -0.00138 0.00201
Lu3 0.00092 -0.00017 -0.00481
Lu4 0.00077 -0.00046 0.00217
W1 0.19397 0.17052 -0.00138
W2 -0.01952 -0.00167 -0.01697
W3 0.01390 -0.03661 0.00154
W4 -0.03656 -0.04754 0.00427
W5 0.01087 -0.02306 -0.00047
W6 -0.01524 -0.00238 0.00936
W7 -0.05147 -0.00048 0.00093
W8 -0.02130 -0.00150 0.01606
W9 -0.01694 -0.00330 0.00253
W10 -0.03770 -0.04888 -0.00595
W11 -0.01035 -0.00196 0.00003
W12 -0.01554 -0.00253 -0.01044

W1 moved by 0.01246 0.00836 0.00000
Ga1 -0.00306 -0.00028 -0.00284
Ga2 -0.00084 0.00006 -0.00085
Ga3 0.00029 -0.00001 0.00098
Ga4 0.00032 -0.00003 0.00090
Ga5 0.00343 -0.00090 -0.00265
Ga6 -0.00034 -0.00022 -0.00062
Ga7 0.00064 -0.00018 0.00420
Ga8 -0.00041 -0.00012 0.00000
Lu1 -0.00103 0.00029 -0.00385
Lu2 -0.00289 0.00139 0.00272
Lu3 -0.00117 0.00016 0.00007
Lu4 -0.00081 0.00045 0.00151
W1 -0.19332 -0.17051 0.00195
W2 0.02001 0.00165 0.01506
W3 -0.01316 0.03660 0.00077
W4 0.03848 0.04925 -0.00499
W5 -0.01034 0.02308 0.00125
W6 0.01572 0.00245 -0.01071
W7 0.05064 0.00049 0.00028
W8 0.02042 0.00150 -0.02037
W9 0.01659 0.00332 0.00218
W10 0.03599 0.04717 0.00476
W11 0.00981 0.00196 -0.00036
W12 0.01504 0.00245 0.01060

W1 moved by 0.00173 0.00000 -0.01490
Ga1 0.00059 0.00000 -0.00881
Ga2 -0.00038 0.00000 -0.00048
Ga3 -0.00066 0.00000 0.00044
Ga4 0.00043 0.00000 0.00018
Ga5 -0.00094 0.00000 -0.00378
Ga6 -0.00007 0.00000 0.00061
Ga7 0.00116 0.00000 0.00062
Ga8 -0.00010 0.00000 -0.00182
Lu1 0.00086 0.00000 -0.00276
Lu2 -0.00037 0.00000 -0.00047
Lu3 -0.00098 0.00000 -0.00307
Lu4 -0.00017 0.00000 0.00147
W1 -0.02841 0.00000 0.28579
W2 -0.00807 0.00000 -0.04328
W3 -0.00129 0.00000 -0.04916
W4 0.01098 0.00000 -0.00819
W5 -0.00101 0.00000 -0.04941
W6 0.01430 0.00000 -0.03522
W7 0.00632 0.00000 0.00835
W8 0.01560 0.00000 -0.05071
W9 0.00244 0.00000 0.00586
W10 -0.00063 0.00000 -0.00815
W11 0.00055 0.00000 -0.00707
W12 -0.01018 0.00000 -0.03092

W1 moved by -0.00173 0.00000 0.01490
Ga1 -0.00018 0.00000 0.00349
Ga2 0.00018 0.00000 -0.00111
Ga3 0.00032 0.00000 0.00501
Ga4 -0.00024 0.00000 0.00143
Ga5 0.00050 0.00000 -0.00130
Ga6 0.00041 0.00000 -0.00186
Ga7 -0.00081 0.00000 0.00444
Ga8 -0.00022 0.00000 0.00312
Lu1 -0.00085 0.00000 -0.00087
Lu2 0.00064 0.00000 0.00512
Lu3 0.00069 0.00000 -0.00180
Lu4 0.00013 0.00000 0.00208
W1 0.02941 0.00000 -0.28741
W2 0.00863 0.00000 0.04285
W3 0.00191 0.00000 0.05148
W4 -0.01052 0.00000 0.00742
W5 0.00160 0.00000 0.05120
W6 -0.01357 0.00000 0.03224
W7 -0.00719 0.00000 -0.00698
W8 -0.01703 0.00000 0.04852
W9 -0.00270 0.00000 -0.00027
W10 0.00041 0.00000 0.00715
W11 -0.00120 0.00000 0.00621
W12 0.00966 0.00000 0.02983

W2 moved by -0.01246 -0.00836 0.00000
Ga1 -0.02934 0.00180 0.04298
Ga2 -0.00073 -0.00010 -0.00012
Ga3 0.00067 -0.00045 0.00287
Ga4 -0.00033 -0.00041 0.00089
Ga5 -0.02852 0.00162 -0.04667
Ga6 -0.00009 -0.00014 -0.00138
Ga7 -0.00062 0.00016 0.00252
Ga8 -0.00042 -0.00044 0.00064
Lu1 -0.01246 -0.00153 -0.00164
Lu2 0.00029 0.00032 0.00123
Lu3 -0.00281 -0.00272 -0.00255
Lu4 -0.00121 -0.00016 0.00299
W1 -0.01996 -0.00172 -0.00919
W2 0.22754 0.12117 -0.00210
W3 -0.00308 0.00166 0.00246
W4 0.01319 -0.03662 -0.00011
W5 -0.02342 -0.03436 0.00818
W6 0.00880 -0.00452 -0.00037
W7 -0.01991 -0.00147 0.00945
W8 -0.06435 -0.00991 -0.00282
W9 -0.00355 0.00156 0.00214
W10 -0.01521 -0.00302 -0.00121
W11 -0.02117 -0.03238 -0.00795
W12 -0.00330 0.00164 -0.00023

W2 moved by 0.01246 0.00836 0.00000
Ga1 0.02875 -0.00158 -0.04690
Ga2 0.00053 0.00010 -0.00151
Ga3 -0.00106 0.00044 0.00259
Ga4 0.00051 0.00040 0.00069
Ga5 0.02913 -0.00184 0.04315
Ga6 0.00043 0.00014 0.00006
Ga7 0.00100 -0.00016 0.00258
Ga8 0.00009 0.00044 0.00062
Lu1 0.01250 0.00153 -0.00155
Lu2 0.00001 -0.00030 0.00357
Lu3 0.00250 0.00272 -0.00225
Lu4 0.00119 0.00016 0.00061
W1 0.01959 0.00161 0.00937
W2 -0.22827 -0.12120 -0.00210
W3 0.00368 -0.00152 0.00013
W4 -0.01387 0.03660 -0.00058
W5 0.02117 0.03244 -0.00733
W6 -0.00932 0.00448 -0.00029
W7 0.02011 0.00164 -0.00883
W8 0.06472 0.00992 -0.00248
W9 0.00333 -0.00165 0.00281
W10 0.01607 0.00300 -0.00057
W11 0.02339 0.03430 0.00727
W12 0.00382 -0.00165 0.00095

W2 moved by 0.00173 0.00000 -0.01490
Ga1 0.04284 0.00000 -0.06162
Ga2 0.00093 0.00000 -0.00226
Ga3 -0.00009 0.00000 0.00391
Ga4 0.00038 0.00000 0.00063
Ga5 -0.03528 0.00000 -0.04954
Ga6 -0.00070 0.00000 -0.00157
Ga7 0.00029 0.00000 0.00414
Ga8 -0.00069 0.00000 0.00075
Lu1 0.00178 0.00000 -0.00848
Lu2 -0.00041 0.00000 0.00236
Lu3 0.00031 0.00000 -0.00373
Lu4 0.00060 0.00000 -0.00085
W1 -0.01686 0.00000 -0.04462
W2 -0.03172 0.00000 0.30315
W3 0.00222 0.00000 -0.00056
W4 -0.00185 0.00000 -0.05059
W5 -0.00918 0.00000 -0.02631
W6 -0.00135 0.00000 -0.00912
W7 0.02268 0.00000 -0.04667
W8 0.00895 0.00000 0.01459
W9 -0.00124 0.00000 0.00099
W10 0.00202 0.00000 0.00504
W11 0.01568 0.00000 -0.02512
W12 0.00068 0.00000 -0.00453

W2 moved by -0.00173 0.00000 0.01490
Ga1 -0.04521 0.00000 0.05928
Ga2 -0.00114 0.00000 0.00066
Ga3 -0.00032 0.00000 0.00151
Ga4 -0.00038 0.00000 0.00110
Ga5 0.03686 0.00000 0.04651
Ga6 0.00105 0.00000 0.00027
Ga7 0.00012 0.00000 0.00097
Ga8 0.00053 0.00000 0.00062
Lu1 -0.00177 0.00000 0.00509
Lu2 0.00068 0.00000 0.00249
Lu3 -0.00058 0.00000 -0.00041
Lu4 -0.00061 0.00000 0.00440
W1 0.01597 0.00000 0.04339
W2 0.03165 0.00000 -0.30810
W3 -0.00151 0.00000 0.00317
W4 0.00099 0.00000 0.05000
W5 0.00907 0.00000 0.02741
W6 0.00076 0.00000 0.00808
W7 -0.02152 0.00000 0.04531
W8 -0.00859 0.00000 -0.01962
W9 0.00097 0.00000 0.00402
W10 -0.00109 0.00000 -0.00591
W11 -0.01582 0.00000 0.02464
W12 -0.00009 0.00000 0.00509

W5 moved by -0.01246 -0.00836 0.00000
Ga1 0.00320 -0.01789 -0.00205
Ga2 0.00018 0.00015 -0.00047
Ga3 -0.00027 -0.00001 0.00273
Ga4 -0.00124 -0.00057 0.00082
Ga5 -0.00718 -0.00089 -0.00177
Ga6 0.00084 0.00006 -0.00126
Ga7 0.00023 -0.00001 0.00257
Ga8 -0.00046 -0.00025 0.00026
Lu1 -0.01036 -0.00131 0.01112
Lu2 0.00088 -0.00065 0.00225
Lu3 -0.00985 -0.00100 -0.01489
Lu4 -0.00028 -0.00008 0.00211
W1 0.01095 -0.02307 0.00058
W2 -0.02128 -0.03243 -0.01169
W3 0.00943 -0.00449 0.00149
W4 -0.01545 -0.00227 0.00909
W5 0.17328 0.13548 -0.00029
W6 -0.00420 0.00182 -0.00040
W7 -0.01038 -0.00232 0.00086
W8 -0.02390 -0.03413 0.00832
W9 -0.00414 0.00161 0.00268
W10 -0.01577 -0.00229 -0.01180
W11 -0.07031 -0.01701 -0.00033
W12 -0.00392 0.00154 0.00007

W5 moved by 0.01246 0.00836 0.00000
Ga1 -0.00282 0.01788 -0.00285
Ga2 -0.00039 -0.00016 -0.00115
Ga3 -0.00011 0.00003 0.00273
Ga4 0.00141 0.00056 0.00080
Ga5 0.00679 0.00087 -0.00303
Ga6 -0.00053 -0.00004 -0.00011
Ga7 0.00013 0.00000 0.00247
Ga8 0.00015 0.00024 0.00102
Lu1 0.01005 0.00123 -0.01415
Lu2 -0.00057 0.00066 0.00256
Lu3 0.00991 0.00107 0.01062
Lu4 0.00027 0.00008 0.00148
W1 -0.01025 0.02307 0.00031
W2 0.02330 0.03435 0.00873
W3 -0.00869 0.00450 0.00115
W4 0.01552 0.00257 -0.01060
W5 -0.17274 -0.13544 0.00151
W6 0.00372 -0.00189 -0.00045
W7 0.00951 0.00233 0.00023
W8 0.02152 0.03221 -0.01364
W9 0.00378 -0.00161 0.00239
W10 0.01586 0.00197 0.00988
W11 0.06976 0.01698 -0.00051
W12 0.00441 -0.00149 0.00061

W5 moved by 0.00173 0.00000 -0.01490
Ga1 0.00148 0.00000 -0.02868
Ga2 -0.00084 0.00000 -0.00084
Ga3 -0.00015 0.00000 0.00348
Ga4 0.00179 0.00000 -0.00234
Ga5 -0.00060 0.00000 -0.00518
Ga6 -0.00045 0.00000 0.00099
Ga7 0.00052 0.00000 0.00317
Ga8 0.00062 0.00000 -0.00120
Lu1 0.00416 0.00000 -0.01552
Lu2 -0.00124 0.00000 0.00391
Lu3 -0.00154 0.00000 -0.01411
Lu4 0.00036 0.00000 0.00443
W1 -0.00221 0.00000 -0.05060
W2 0.01215 0.00000 -0.02540
W3 -0.00097 0.00000 -0.00753
W4 0.01427 0.00000 -0.03519
W5 -0.02491 0.00000 0.24143
W6 0.00029 0.00000 -0.00041
W7 0.00111 0.00000 -0.00644
W8 -0.00476 0.00000 -0.03000
W9 0.00087 0.00000 -0.00270
W10 -0.01010 0.00000 -0.03479
W11 0.00923 0.00000 0.00263
W12 0.00092 0.00000 0.00090

W5 moved by -0.00173 0.00000 0.01490
Ga1 -0.00105 0.00000 0.02434
Ga2 0.00068 0.00000 -0.00070
Ga3 -0.00025 0.00000 0.00198
Ga4 -0.00162 0.00000 0.00408
Ga5 0.00018 0.00000 0.00009
Ga6 0.00078 0.00000 -0.00237
Ga7 -0.00015 0.00000 0.00191
Ga8 -0.00094 0.00000 0.00251
Lu1 -0.00460 0.00000 0.01311
Lu2 0.00160 0.00000 0.00089
Lu3 0.00158 0.00000 0.01031
Lu4 -0.00042 0.00000 -0.00086
W1 0.00279 0.00000 0.05029
W2 -0.01258 0.00000 0.02332
W3 0.00164 0.00000 0.00973
W4 -0.01405 0.00000 0.03222
W5 0.02533 0.00000 -0.24014
W6 -0.00086 0.00000 -0.00023
W7 -0.00184 0.00000 0.00799
W8 0.00485 0.00000 0.02565
W9 -0.00115 0.00000 0.00784
W10 0.01021 0.00000 0.03165
W11 -0.00976 0.00000 -0.00353
W12 -0.00034 0.00000 -0.00008

W7 moved by -0.01246 -0.00836 0.00000
Ga1 -0.00316 0.00084 -0.00290
Ga2 -0.00002 0.00026 -0.00105
Ga3 -0.00089 -0.00009 0.00128
Ga4 0.00032 0.00004 0.00025
Ga5 0.00315 -0.00004 -0.00260
Ga6 0.00040 0.00004 -0.00045
Ga7 -0.00041 0.00004 0.00385
Ga8 -0.00045 -0.00007 0.00069
Lu1 0.00093 -0.00021 -0.00388
Lu2 0.00032 -0.00043 0.00291
Lu3 0.00115 -0.00021 0.00020
Lu4 0.00378 -0.00150 0.00127
W1 -0.05074 -0.00048 0.00011
W2 -0.02099 -0.00155 0.01516
W3 -0.01528 -0.00300 0.00064
W4 -0.03845 -0.04887 -0.00507
W5 -0.00968 -0.00231 0.00066
W6 -0.01658 -0.00217 -0.01099
W7 0.19201 0.17034 0.00222
W8 -0.01972 -0.00135 -0.02022
W9 0.01351 -0.03686 0.00202
W10 -0.03504 -0.04682 0.00516
W11 0.01049 -0.02321 -0.00008
W12 -0.01464 -0.00239 0.01079

W7 moved by 0.01246 0.00836 0.00000
Ga1 0.00354 -0.00084 -0.00258
Ga2 -0.00017 -0.00027 -0.00059
Ga3 0.00045 0.00010 0.00409
Ga4 -0.00012 -0.00003 0.00139
Ga5 -0.00353 0.00005 -0.00246
Ga6 -0.00006 -0.00004 -0.00084
Ga7 0.00085 -0.00005 0.00112
Ga8 0.00009 0.00006 0.00059
Lu1 -0.00084 0.00020 0.00042
Lu2 -0.00001 0.00044 0.00204
Lu3 -0.00151 0.00021 -0.00492
Lu4 -0.00382 0.00150 0.00219
W1 0.05137 0.00049 0.00067
W2 0.01903 0.00155 -0.01710
W3 0.01600 0.00302 0.00166
W4 0.03523 0.04718 0.00435
W5 0.01021 0.00234 0.00051
W6 0.01505 0.00208 0.00965
W7 -0.19283 -0.17032 -0.00114
W8 0.02133 0.00131 0.01592
W9 -0.01388 0.03691 0.00264
W10 0.03844 0.04844 -0.00637
W11 -0.01102 0.02321 -0.00063
W12 0.01619 0.00245 -0.01062

W7 moved by 0.00173 0.00000 -0.01490
Ga1 0.00168 0.00000 -0.00390
Ga2 -0.00054 0.00000 0.00112
Ga3 -0.00021 0.00000 0.00016
Ga4 0.00042 0.00000 -0.00154
Ga5 -0.00139 0.00000 -0.00879
Ga6 0.00060 0.00000 0.00001
Ga7 0.00023 0.00000 -0.00013
Ga8 -0.00059 0.00000 0.00017
Lu1 -0.00094 0.00000 -0.00219
Lu2 0.00025 0.00000 0.00223
Lu3 0.00034 0.00000 -0.00305
Lu4 -0.00056 0.00000 -0.00116
W1 0.00783 0.00000 0.00820
W2 0.01250 0.00000 -0.04689
W3 0.00225 0.00000 0.00717
W4 -0.00218 0.00000 -0.00803
W5 0.00196 0.00000 -0.00687
W6 -0.01158 0.00000 -0.03466
W7 -0.02510 0.00000 0.28649
W8 -0.00915 0.00000 -0.04544
W9 -0.00280 0.00000 -0.04568
W10 0.01299 0.00000 -0.01015
W11 -0.00178 0.00000 -0.05078
W12 0.01579 0.00000 -0.03629

W7 moved by -0.00173 0.00000 0.01490
Ga1 -0.00133 0.00000 -0.00158
Ga2 0.00032 0.00000 -0.00268
Ga3 -0.00025 0.00000 0.00528
Ga4 -0.00023 0.00000 0.00315
Ga5 0.00104 0.00000 0.00386
Ga6 -0.00026 0.00000 -0.00129
Ga7 0.00024 0.00000 0.00518
Ga8 0.00023 0.00000 0.00111
Lu1 0.00100 0.00000 -0.00142
Lu2 0.00010 0.00000 0.00257
Lu3 -0.00066 0.00000 -0.00180
Lu4 0.00051 0.00000 0.00457
W1 -0.00712 0.00000 -0.00729
W2 -0.01496 0.00000 0.04703
W3 -0.00133 0.00000 -0.00384
W4 0.00041 0.00000 0.00745
W5 -0.00155 0.00000 0.00750
W6 0.00996 0.00000 0.03192
W7 0.02436 0.00000 -0.28772
W8 0.01090 0.00000 0.04268
W9 0.00228 0.00000 0.05050
W10 -0.01101 0.00000 0.00893
W11 0.00135 0.00000 0.05105
W12 -0.01401 0.00000 0.03486

W8 moved by -0.01246 -0.00836 0.00000
Ga1 -0.03098 0.00203 -0.05042
Ga2 -0.00028 -0.00036 -0.00065
Ga3 -0.00090 0.00029 0.00245
Ga4 -0.00105 -0.00018 0.00219
Ga5 -0.03208 0.00219 0.04669
Ga6 -0.00031 -0.00026 -0.00086
Ga7 0.00125 -0.00037 0.00284
Ga8 -0.00129 -0.00026 -0.00080
Lu1 -0.00185 -0.00347 -0.00175
Lu2 0.00004 -0.00019 0.00335
Lu3 -0.01301 -0.00116 -0.00237
Lu4 -0.00122 0.00004 0.00076
W1 -0.01999 -0.00144 0.01129
W2 -0.06490 -0.00993 -0.00156
W3 -0.00301 0.00156 0.00000
W4 -0.01710 -0.00332 -0.00050
W5 -0.02110 -0.03221 -0.00622
W6 -0.00422 0.00159 -0.00003
W7 -0.02149 -0.00139 -0.01046
W8 0.23722 0.12012 -0.00339
W9 -0.00249 0.00202 0.00305
W10 0.01413 -0.03690 -0.00112
W11 -0.02444 -0.03396 0.00675
W12 0.00908 -0.00444 0.00077

W8 moved by 0.01246 0.00836 0.00000
Ga1 0.03230 -0.00226 0.04652
Ga2 0.00011 0.00035 -0.00094
Ga3 0.00050 -0.00029 0.00304
Ga4 0.00123 0.00021 -0.00057
Ga5 0.03077 -0.00197 -0.05020
Ga6 0.00063 0.00026 -0.00041
Ga7 -0.00086 0.00037 0.00220
Ga8 0.00097 0.00024 0.00209
Lu1 0.00188 0.00347 -0.00179
Lu2 0.00028 0.00020 0.00148
Lu3 0.01271 0.00116 -0.00210
Lu4 0.00117 -0.00004 0.00278
W1 0.02174 0.00156 -0.01112
W2 0.06417 0.00990 -0.00124
W3 0.00387 -0.00165 0.00265
W4 0.01642 0.00331 -0.00091
W5 0.02433 0.03414 0.00708
W6 0.00371 -0.00162 -0.00080
W7 0.01957 0.00128 0.01108
W8 -0.23686 -0.12014 -0.00340
W9 0.00198 -0.00189 0.00192
W10 -0.01326 0.03689 -0.00005
W11 0.02120 0.03207 -0.00741
W12 -0.00855 0.00444 0.00008

W8 moved by 0.00173 0.00000 -0.01490
Ga1 -0.04292 0.00000 -0.05309
Ga2 0.00109 0.00000 -0.00263
Ga3 -0.00045 0.00000 0.00471
Ga4 -0.00314 0.00000 0.00207
Ga5 0.05129 0.00000 -0.06560
Ga6 -0.00068 0.00000 -0.00230
Ga7 -0.00003 0.00000 0.00380
Ga8 0.00334 0.00000 0.00200
Lu1 0.00028 0.00000 -0.00235
Lu2 0.00067 0.00000 0.00141
Lu3 0.00148 0.00000 -0.01017
Lu4 -0.00020 0.00000 0.00255
W1 0.02610 0.00000 -0.04961
W2 0.00835 0.00000 0.01575
W3 0.00049 0.00000 -0.00004
W4 0.00224 0.00000 0.00282
W5 0.01676 0.00000 -0.02489
W6 0.00052 0.00000 -0.00577
W7 -0.02004 0.00000 -0.04551
W8 -0.03239 0.00000 0.31075
W9 0.00074 0.00000 0.00093
W10 -0.00191 0.00000 -0.04856
W11 -0.01070 0.00000 -0.02725
W12 -0.00090 0.00000 -0.00900

W8 moved by -0.00173 0.00000 0.01490
Ga1 0.04541 0.00000 0.04983
Ga2 -0.00120 0.00000 0.00097
Ga3 0.00007 0.00000 0.00078
Ga4 0.00346 0.00000 -0.00031
Ga5 -0.05459 0.00000 0.06389
Ga6 0.00096 0.00000 0.00098
Ga7 0.00041 0.00000 0.00122
Ga8 -0.00382 0.00000 -0.00056
Lu1 -0.00023 0.00000 -0.00058
Lu2 -0.00035 0.00000 0.00341
Lu3 -0.00182 0.00000 0.00553
Lu4 0.00011 0.00000 0.00097
W1 -0.02332 0.00000 0.04769
W2 -0.00916 0.00000 -0.01846
W3 0.00033 0.00000 0.00271
W4 -0.00283 0.00000 -0.00330
W5 -0.01582 0.00000 0.02587
W6 -0.00092 0.00000 0.00484
W7 0.01752 0.00000 0.04465
W8 0.03350 0.00000 -0.31813
W9 -0.00121 0.00000 0.00405
W10 0.00262 0.00000 0.04755
W11 0.00951 0.00000 0.02689
W12 0.00136 0.00000 0.00951

W11 moved by -0.01246 -0.00836 0.00000
Ga1 -0.00672 -0.00080 -0.00329
Ga2 0.00056 -0.00001 -0.00050
Ga3 -0.00012 -0.00005 0.00257
Ga4 -0.00013 -0.00024 0.00112
Ga5 0.00281 -0.01792 -0.00252
Ga6 0.00038 0.00017 -0.00087
Ga7 0.00016 0.00014 0.00250
Ga8 -0.00139 -0.00061 0.00075
Lu1 -0.01003 -0.00123 -0.01403
Lu2 0.00017 -0.00018 0.00265
Lu3 -0.01044 -0.00122 0.01077
Lu4 0.00051 -0.00027 0.00142
W1 -0.00974 -0.00197 -0.00011
W2 -0.02401 -0.03429 0.00910
W3 -0.00320 0.00165 0.00127
W4 -0.01600 -0.00264 -0.01081
W5 -0.06979 -0.01698 0.00014
W6 -0.00443 0.00153 -0.00039
W7 0.01032 -0.02321 0.00060
W8 -0.02124 -0.03206 -0.01375
W9 0.00862 -0.00444 0.00258
W10 -0.01461 -0.00227 0.00969
W11 0.17220 0.13552 0.00077
W12 -0.00390 0.00137 0.00034

W11 moved by 0.01246 0.00836 0.00000
Ga1 0.00712 0.00082 -0.00192
Ga2 -0.00071 0.00000 -0.00120
Ga3 -0.00028 0.00004 0.00289
Ga4 0.00029 0.00025 0.00048
Ga5 -0.00318 0.01793 -0.00197
Ga6 -0.00003 -0.00017 -0.00042
Ga7 0.00023 -0.00013 0.00254
Ga8 0.00106 0.00061 0.00055
Lu1 0.01042 0.00132 0.01101
Lu2 0.00014 0.00017 0.00217
Lu3 0.00977 0.00115 -0.01504
Lu4 -0.00057 0.00027 0.00216
W1 0.01041 0.00195 0.00077
W2 0.02055 0.03238 -0.01206
W3 0.00392 -0.00165 0.00145
W4 0.01459 0.00235 0.00931
W5 0.07028 0.01701 0.00052
W6 0.00390 -0.00150 -0.00047
W7 -0.01119 0.02321 0.00072
W8 0.02439 0.03396 0.00843
W9 -0.00901 0.00444 0.00242
W10 0.01623 0.00258 -0.01162
W11 -0.17279 -0.13557 -0.00107
W12 0.00447 -0.00141 0.00034

W11 moved by 0.00173 0.00000 -0.01490
Ga1 0.00234 0.00000 -0.00550
Ga2 -0.00014 0.00000 0.00066
Ga3 -0.00107 0.00000 0.00311
Ga4 -0.00004 0.00000 -0.00110
Ga5 -0.00211 0.00000 -0.02873
Ga6 0.00103 0.00000 -0.00109
Ga7 0.00096 0.00000 0.00345
Ga8 -0.00182 0.00000 -0.00232
Lu1 -0.00157 0.00000 -0.01233
Lu2 0.00143 0.00000 0.00444
Lu3 0.00409 0.00000 -0.01691
Lu4 -0.00058 0.00000 0.00395
W1 0.00200 0.00000 -0.00599
W2 -0.00649 0.00000 -0.02840
W3 0.00021 0.00000 -0.00350
W4 -0.01116 0.00000 -0.03176
W5 0.01009 0.00000 0.00345
W6 0.00002 0.00000 0.00011
W7 -0.00162 0.00000 -0.05084
W8 0.01203 0.00000 -0.02683
W9 -0.00103 0.00000 -0.00694
W10 0.01583 0.00000 -0.03724
W11 -0.02323 0.00000 0.24018
W12 0.00082 0.00000 0.00014

W11 moved by -0.00173 0.00000 0.01490
Ga1 -0.00199 0.00000 0.00004
Ga2 -0.00005 0.00000 -0.00235
Ga3 0.00064 0.00000 0.00236
Ga4 0.00027 0.00000 0.00272
Ga5 0.00172 0.00000 0.02478
Ga6 -0.00072 0.00000 -0.00014
Ga7 -0.00054 0.00000 0.00163
Ga8 0.00147 0.00000 0.00373
Lu1 0.00193 0.00000 0.00974
Lu2 -0.00115 0.00000 0.00036
Lu3 -0.00486 0.00000 0.01328
Lu4 0.00055 0.00000 -0.00043
W1 -0.00126 0.00000 0.00711
W2 0.00553 0.00000 0.02639
W3 0.00063 0.00000 0.00625
W4 0.00976 0.00000 0.02912
W5 -0.00957 0.00000 -0.00280
W6 -0.00049 0.00000 -0.00079
W7 0.00070 0.00000 0.05091
W8 -0.01125 0.00000 0.02224
W9 0.00059 0.00000 0.01150
W10 -0.01409 0.00000 0.03389
W11 0.02252 0.00000 -0.24033
W12 -0.00033 0.00000 0.00078
```

### The modes' shifts

Each relaxed mode's eigenvector was applied to the two cells' dynamical matrices, which gives its frequency in each to first order and keeps the modes paired. The bulk modulus from the two cells is 4.1192/0.02400 = 171.6 GPa. For the highest mode the slope is (286.01 − 272.72)/4.1192 = 3.22 cm⁻¹ per GPa, and its Grüneisen parameter, the modulus times the slope over the frequency, is 171.6 × 3.22/279.3 = 1.98. An error bar is half the difference between the slopes from squeezing and from stretching, so it holds both the noise and the curvature.

| cm⁻¹ | Symmetry | Squeezed | Stretched | Slope (cm⁻¹ per GPa) | Grüneisen parameter | Kinetic energy and motion |
| --- | --- | --- | --- | --- | --- | --- |
| 58.94 | Au | 59.91 | 57.98 | 0.47 ± 0.02 | 1.37 | Ga 36%, W 35%, Lu 29% |
| 61.24 | Ag | 62.40 | 60.11 | 0.56 ± 0.01 | 1.56 | W 47%, Lu 40% |
| 62.74 | Bg | 63.88 | 61.59 | 0.56 ± 0.02 | 1.52 | Lu 57%, Ga 22%, W 21% |
| 68.58 | Bu | 69.63 | 67.52 | 0.51 ± 0.02 | 1.28 | Ga 53%, W 32% |
| 75.01 | Bu | 76.58 | 73.45 | 0.76 ± 0.03 | 1.74 | Lu 85% |
| 86.14 | Ag | 88.67 | 83.66 | 1.22 ± 0.03 | 2.42 | Lu 84% |
| 93.35 | Ag | 95.20 | 91.45 | 0.91 ± 0.04 | 1.67 | Lu 83% |
| 96.04 | Bu | 98.69 | 93.43 | 1.28 ± 0.03 | 2.28 | Lu 65%, W 29% |
| 96.72 | Bg | 97.75 | 95.71 | 0.50 ± 0.02 | 0.88 | W 80%, Lu 17% |
| 97.10 | Au | 99.01 | 95.17 | 0.93 ± 0.04 | 1.65 | Ga 59%, Lu 39% |
| 97.63 | Bu | 99.97 | 95.32 | 1.13 ± 0.03 | 1.98 | Ga 42%, Lu 32%, W 26% |
| 106.10 | Au | 107.98 | 104.20 | 0.92 ± 0.04 | 1.48 | Ga 100% |
| 109.57 | Ag | 110.55 | 108.57 | 0.48 ± 0.03 | 0.75 | Ga 77% |
| 117.46 | Ag | 119.47 | 115.47 | 0.97 ± 0.03 | 1.42 | W 46%, Lu 32%, Ga 22% |
| 120.73 | Bg | 123.27 | 118.22 | 1.23 ± 0.03 | 1.74 | Lu 98% |
| 123.23 | Bu | 125.93 | 120.50 | 1.32 ± 0.05 | 1.84 | W 87% |
| 124.98 | Ag | 126.40 | 123.52 | 0.70 ± 0.03 | 0.96 | W 59%, Ga 40% |
| 127.04 | Bu | 128.73 | 125.35 | 0.82 ± 0.03 | 1.11 | W 71%, Ga 23% |
| 128.90 | Au | 131.70 | 126.13 | 1.35 ± 0.04 | 1.80 | Lu 83%, Ga 15% |
| 129.84 | Ag | 131.69 | 127.99 | 0.90 ± 0.03 | 1.19 | W 73%, Ga 17% |
| 132.69 | Ag | 135.96 | 129.39 | 1.59 ± 0.05 | 2.06 | W 79% |
| 133.09 | Bu | 135.05 | 131.15 | 0.95 ± 0.02 | 1.22 | W 55%, Ga 34% |
| 137.38 | Ag | 139.24 | 135.51 | 0.91 ± 0.03 | 1.13 | W 56%, Lu 24%, Ga 19% |
| 138.46 | Bg | 141.17 | 135.73 | 1.32 ± 0.04 | 1.63 | W 96% |
| 138.54 | Au | 141.26 | 135.82 | 1.32 ± 0.04 | 1.64 | W 95% |
| 139.78 | Bu | 142.84 | 136.73 | 1.48 ± 0.05 | 1.82 | W 68%, Lu 18% |
| 142.39 | Au | 142.95 | 141.82 | 0.28 ± 0.01 | 0.33 | W 97% |
| 145.59 | Bu | 147.71 | 143.48 | 1.03 ± 0.03 | 1.21 | W 85% |
| 146.15 | Ag | 148.30 | 144.01 | 1.04 ± 0.03 | 1.22 | W 81% |
| 149.68 | Bu | 152.20 | 147.19 | 1.21 ± 0.03 | 1.39 | Lu 75%, Ga 20% |
| 157.11 | Bu | 161.08 | 153.22 | 1.91 ± 0.04 | 2.08 | Ga 70%, W 18% |
| 158.58 | Au | 161.22 | 155.94 | 1.28 ± 0.04 | 1.39 | W 72%, Ga 28% |
| 158.65 | Bg | 161.32 | 155.98 | 1.30 ± 0.04 | 1.40 | W 73%, Ga 27% |
| 159.40 | Ag | 160.58 | 158.17 | 0.59 ± 0.03 | 0.63 | Ga 69%, W 16% |
| 162.75 | Ag | 165.25 | 160.26 | 1.21 ± 0.04 | 1.28 | W 56%, Lu 42% |
| 162.98 | Bu | 165.60 | 160.34 | 1.28 ± 0.05 | 1.35 | W 69%, Ga 29% |
| 164.38 | Ag | 167.20 | 161.57 | 1.37 ± 0.04 | 1.43 | W 80%, Lu 16% |
| 165.82 | Ag | 168.24 | 163.39 | 1.18 ± 0.04 | 1.22 | W 94% |
| 166.86 | Bu | 169.16 | 164.49 | 1.13 ± 0.05 | 1.17 | Ga 59%, W 35% |
| 168.28 | Bg | 172.33 | 164.24 | 1.97 ± 0.06 | 2.00 | W 86% |
| 171.13 | Ag | 174.46 | 167.79 | 1.62 ± 0.06 | 1.62 | W 85% |
| 175.61 | Bu | 179.35 | 171.91 | 1.81 ± 0.04 | 1.77 | W 70%, Ga 25% |
| 180.75 | Au | 184.68 | 176.85 | 1.90 ± 0.05 | 1.80 | W 74%, Ga 16% |
| 183.23 | Ag | 186.28 | 180.17 | 1.48 ± 0.05 | 1.39 | W 78%, Ga 17% |
| 183.61 | Au | 186.58 | 180.65 | 1.44 ± 0.04 | 1.35 | W 59%, Ga 41% |
| 184.01 | Bg | 186.93 | 181.10 | 1.41 ± 0.04 | 1.32 | W 61%, Ga 39% |
| 185.33 | Bu | 188.02 | 182.68 | 1.30 ± 0.03 | 1.20 | W 84% |
| 185.89 | Ag | 188.21 | 183.54 | 1.14 ± 0.04 | 1.05 | W 82%, Ga 17% |
| 189.76 | Bu | 193.35 | 186.19 | 1.74 ± 0.05 | 1.57 | W 78%, Ga 18% |
| 191.64 | Au | 194.62 | 188.68 | 1.44 ± 0.04 | 1.29 | W 73%, Ga 27% |
| 191.66 | Ag | 194.88 | 188.46 | 1.56 ± 0.05 | 1.39 | W 82% |
| 191.79 | Bg | 194.78 | 188.81 | 1.45 ± 0.04 | 1.30 | W 69%, Ga 31% |
| 195.71 | Bu | 199.59 | 191.89 | 1.87 ± 0.04 | 1.64 | W 75%, Ga 20% |
| 200.71 | Ag | 205.43 | 196.07 | 2.27 ± 0.05 | 1.94 | Ga 73%, W 25% |
| 201.23 | Bg | 205.05 | 197.43 | 1.85 ± 0.05 | 1.58 | Ga 68%, Lu 17%, W 15% |
| 203.49 | Ag | 207.86 | 199.20 | 2.10 ± 0.05 | 1.77 | Ga 66%, W 34% |
| 204.95 | Bu | 208.09 | 201.82 | 1.52 ± 0.05 | 1.27 | Ga 72%, W 25% |
| 205.41 | Au | 209.63 | 201.21 | 2.04 ± 0.06 | 1.71 | Ga 57%, W 26%, Lu 16% |
| 207.71 | Bu | 211.23 | 204.22 | 1.70 ± 0.05 | 1.41 | W 86% |
| 209.22 | Ag | 212.85 | 205.62 | 1.75 ± 0.05 | 1.44 | Ga 65%, W 32% |
| 225.33 | Bu | 228.77 | 221.91 | 1.66 ± 0.05 | 1.27 | Ga 60%, W 40% |
| 225.92 | Ag | 229.38 | 222.48 | 1.68 ± 0.05 | 1.27 | Ga 61%, W 38% |
| 227.63 | Bg | 231.54 | 223.77 | 1.89 ± 0.05 | 1.42 | W 97% |
| 231.90 | Bg | 238.49 | 225.40 | 3.18 ± 0.07 | 2.35 | Ga 100% |
| 232.65 | Bg | 239.63 | 225.81 | 3.35 ± 0.06 | 2.47 | Ga 95% |
| 277.16 | Bu | 283.87 | 270.61 | 3.22 ± 0.05 | 1.99 | Ga 84%, W 16% |
| 277.33 | Ag | 283.98 | 270.85 | 3.19 ± 0.05 | 1.97 | Ga 84%, W 16% |
| 277.64 | Bu | 284.31 | 271.14 | 3.20 ± 0.05 | 1.98 | Ga 83%, W 16% |
| 279.28 | Ag | 286.01 | 272.72 | 3.22 ± 0.05 | 1.98 | Ga 85% |

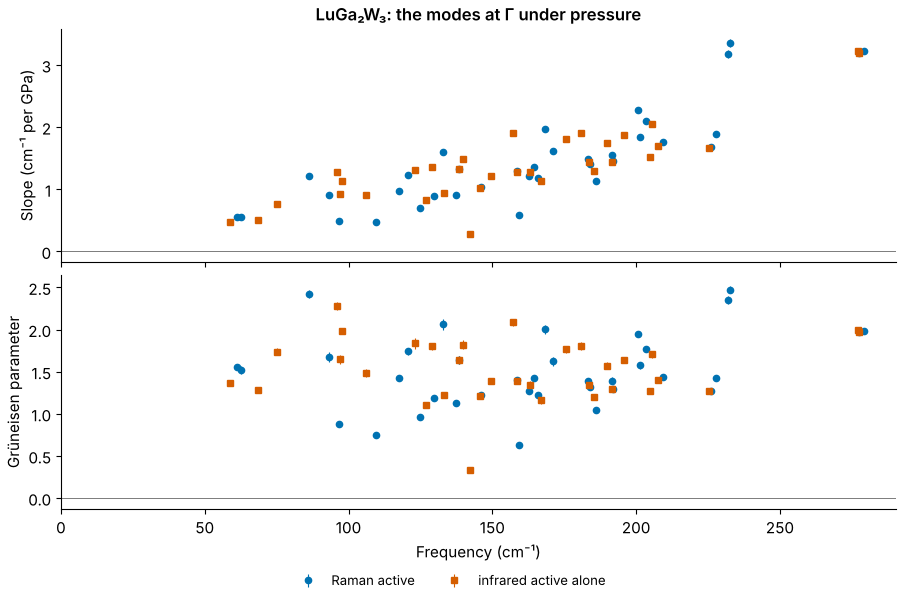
The slope with pressure (top) and the Grüneisen parameter (bottom) of each mode at Γ of polymorph S1 of LuGa2W3. An error bar is half the difference between the slopes from squeezing and from stretching.

The error bars are numerical, and rounded up. They leave out the functional's own error, which is usually the larger, and all effects of temperature.

```
Our DFT code, r²SCAN+rVV10, the stress and forces of a strained cell: 24 atoms (P2_1/m at rest), 9×6×3 k-points, 500 eV, 8 s (median of 12 runs) on one NVIDIA H100 GPU
Our DFT code, r²SCAN+rVV10, the forces in the squeezed cell: 24 atoms (P2_1/m at rest), 8×6×3 k-points, 500 eV, 5 s (median of 49 runs) on one NVIDIA H100 GPU
Our DFT code, r²SCAN+rVV10, the forces in the stretched cell: 24 atoms (P2_1/m at rest), 8×6×3 k-points, 500 eV, 5 s (median of 49 runs) on one NVIDIA H100 GPU
```

## Surface energies, cleavage and equilibrium shape of LuGa₂W₃, polymorph S1

### Set-up

The slabs are cut from polymorph S1, as DFT relaxed it. Miller indices refer to the conventional P2_1/m cell with a = 6.568, b = 4.408 and c = 14.264 Å, α = 90.0°, β = 96.6° and γ = 90.0°.

A face's energy γ is what it costs to make a unit of its area, found from a slab with two faces: γ = (E_slab − N e_crystal)/2A, where the slab has N atoms and A is the area of one side. It sets which faces a crystal shows, where it cleaves, and how much small particles or thin films pay for their surface.

The many faces and cuts are ranked first in PET-MAD, an open machine-learned potential trained on r²SCAN, with the D3 dispersion correction added. D3 alone treats W as Au. The faces tried are the lattice's densest planes and those whose planes of atoms lie furthest apart. Each is cut between every two planes of atoms, through a plane whose atoms can be shared between the two sides, and along the path that breaks the weakest bonds, which needn't be flat. Every slab has the crystal's own composition. The lowest cuts are relaxed with their middle held, first in their own symmetry and then after a random shake of 0.1 Å.

### The ranking in PET-MAD

| Face | Spacing of lattice planes (Å) | Widest empty space between planes of atoms (Å) | Faces of its kind, with their opposites |
| --- | --- | --- | --- |
| (001) | 14.17 | 2.09 | 2 |
| (100) | 6.52 | 0.65 | 2 |
| (1 0 −1) | 6.21 | 0.67 | 2 |
| (101) | 5.68 | 0.73 | 2 |
| (1 0 −2) | 5.10 | 1.16 | 2 |
| (102) | 4.54 | 0.49 | 2 |
| (010) | 4.41 | 2.20 | 2 |
| (011) | 4.21 | 0.75 | 4 |
| (1 0 −3) | 4.05 | 0.55 | 2 |
| (012) | 3.74 | 0.76 | 4 |
| (203) | 2.55 | 1.15 | 2 |
| (4 0 −1) | 1.64 | 1.06 | 2 |

For the cuts that were relaxed the program returned the following, with energies in J/m². Each relaxation has at most 90 steps, and a shake is kept only if it gains over 0.02 J/m² and 4%. A result is rejected if an atom moves over 3 Å, atoms come too close, the slab swells by 2.4 Å or its surface energy falls below −0.03 J/m², which may also drop a real reconstruction. Broken bonds are counted for one surface cell, whose area is given. A bond's cutoff is put in the widest gap among that pair's distances in the crystal, between 1.15 and 1.4 times the shortest, which gives 3.05 Å for Ga–Ga, 3.24 Å for Ga–W, 3.68 Å for Ga–Lu, 4.09 Å for Lu–Lu, 4.02 Å for Lu–W and 3.53 Å for W–W.

| Face | Atoms | Area (Å²) | Like sides | Broken bonds | Largest move (Å) | As cut | Relaxed | Shaken |
| --- | --- | --- | --- | --- | --- | --- | --- | --- |
| (001) | 24 | 29.0 | no | 12 Ga–Lu, 2 Ga–Ga | 0.19 | 1.848 | 1.738 | 1.738 |
| (001) | 48 | 57.9 | no | 20 Ga–Lu, 6 Ga–Ga | 0.18 | 1.833 | 1.779 | 1.779 |
| (001) | 48 | 57.9 | no | 20 Ga–Lu, 6 Ga–Ga | 0.23 | 1.860 | 1.810 | 1.810 |
| (001) | 48 | 57.9 | no | 20 Ga–Lu, 6 Ga–Ga | 0.38 | 1.895 | 1.810 | 1.810 |
| (001) | 24 | 29.0 | yes | 8 Ga–Lu, 4 Ga–Ga | 0.20 | 1.900 | 1.849 | 1.849 |
| (1 0 −3) | 72 | 101.2 | no | 2 Ga–W, 5 Ga–Ga, 20 Ga–Lu, 2 Lu–Lu, 6 Lu–W, 20 W–W | 0.52 | 2.843 | 2.536 | 2.536 |
| (102) | 72 | 90.3 | yes | 4 Ga–Ga, 14 Ga–Lu, 2 Ga–W, 20 W–W, 6 Lu–W, 2 Lu–Lu | 0.73 | 2.892 | 2.562 | 2.562 |
| (1 0 −2) | 72 | 80.4 | no | 20 W–W, 6 Lu–W, 2 Ga–W, 3 Ga–Ga, 10 Ga–Lu, 2 Lu–Lu | 0.77 | 2.983 | 2.595 | 2.595 |
| (101) | 72 | 72.2 | no | 16 W–W, 6 Lu–W, 2 Ga–W, 3 Ga–Ga, 10 Ga–Lu, 2 Lu–Lu | 0.82 | 3.090 | 2.611 | 2.611 |
| (1 0 −2) | 72 | 80.4 | yes | 16 W–W, 6 Lu–W, 2 Ga–W, 14 Ga–Lu, 4 Ga–Ga, 2 Lu–Lu | 0.68 | 3.035 | 2.639 | 2.639 |
| (203) | 96 | 160.9 | yes | 40 W–W, 12 Lu–W, 4 Ga–W, 20 Ga–Lu, 6 Ga–Ga, 4 Lu–Lu | 0.54 | 2.982 | 2.642 | 2.642 |
| (203) | 96 | 160.9 | no | 4 Ga–W, 44 W–W, 10 Lu–W, 20 Ga–Lu, 6 Ga–Ga, 4 Lu–Lu | 2.63 | 3.135 | 2.669 | 2.669 |
| (203) | 96 | 160.9 | no | 44 W–W, 10 Lu–W, 4 Ga–W, 20 Ga–Lu, 6 Ga–Ga, 4 Lu–Lu | 2.61 | 3.135 | 2.683 | 2.683 |
| (102) | 72 | 90.3 | no | 3 Ga–Ga, 14 Ga–Lu, 6 Ga–W, 20 W–W, 6 Lu–W, 2 Lu–Lu | 0.76 | 3.078 | 2.691 | 2.691 |
| (102) | 72 | 90.3 | no | 24 W–W, 4 Lu–W, 4 Ga–W, 3 Ga–Ga, 14 Ga–Lu, 2 Lu–Lu | 2.99 | 3.207 | 2.691 | 2.691 |
| (203) | 96 | 160.9 | no | 36 W–W, 12 Lu–W, 4 Ga–W, 7 Ga–Ga, 24 Ga–Lu, 4 Lu–Lu | 0.73 | 3.007 | 2.698 | 2.698 |
| (1 0 −3) | 72 | 101.2 | no | 10 Lu–W, 6 Ga–W, 20 W–W, 16 Ga–Lu, 4 Ga–Ga, 2 Lu–Lu | 0.85 | 3.018 | 2.705 | 2.705 |
| (101) | 72 | 72.2 | no | 18 W–W, 4 Lu–W, 4 Ga–W, 10 Ga–Lu, 2 Lu–Lu, 2 Ga–Ga | 0.78 | 3.147 | 2.709 | 2.709 |
| (1 0 −1) | 72 | 66.1 | no | 2 Ga–W, 3 Ga–Ga, 10 Ga–Lu, 2 Lu–W, 16 W–W, 2 Lu–Lu | 1.74 | 3.229 | 2.725 | 2.725 |
| (101) | 144 | 144.4 | no | 36 W–W, 8 Lu–W, 8 Ga–W, 20 Ga–Lu, 4 Lu–Lu, 4 Ga–Ga | 0.87 | 3.150 | 2.740 | 2.740 |
| (010) | 72 | 93.1 | yes | 16 Ga–Lu, 2 Ga–Ga, 4 Ga–W, 4 Lu–W, 20 W–W | 0.23 | 2.886 | 2.742 | 2.742 |
| (1 0 −3) | 72 | 101.2 | yes | 2 Ga–W, 22 Ga–Lu, 8 Ga–Ga, 2 Lu–Lu, 6 Lu–W, 16 W–W | 0.40 | 2.954 | 2.746 | 2.746 |
| (012) | 72 | 109.6 | yes | 6 Ga–Ga, 24 Ga–Lu, 4 Ga–W, 20 W–W, 4 Lu–W | 0.26 | 2.882 | 2.749 | 2.749 |
| (203) | 96 | 160.9 | no | 40 W–W, 12 Lu–W, 8 Ga–W, 5 Ga–Ga, 20 Ga–Lu, 4 Lu–Lu | 0.75 | 3.102 | 2.759 | 2.759 |
| (101) | 72 | 72.2 | no | 20 W–W, 4 Lu–W, 2 Ga–W, 10 Ga–Lu, 2 Ga–Ga, 2 Lu–Lu | 0.75 | 3.143 | 2.761 | 2.761 |
| (101) | 72 | 72.2 | no | 10 Ga–Lu, 3 Ga–Ga, 2 Ga–W, 20 W–W, 2 Lu–W, 2 Lu–Lu | 0.94 | 3.133 | 2.761 | 2.761 |
| (1 0 −3) | 72 | 101.2 | no | 4 Ga–W, 14 Ga–Lu, 4 Ga–Ga, 24 W–W, 2 Lu–Lu, 8 Lu–W | 0.71 | 3.077 | 2.775 | 2.775 |
| (102) | 72 | 90.3 | no | 20 W–W, 10 Lu–W, 6 Ga–W, 3 Ga–Ga, 10 Ga–Lu, 2 Lu–Lu | 0.45 | 3.111 | 2.780 | 2.780 |
| (1 0 −1) | 72 | 66.1 | no | 2 Ga–W, 10 Ga–Lu, 2 Ga–Ga, 18 W–W, 2 Lu–W, 2 Lu–Lu | 1.73 | 3.206 | 2.783 | 2.783 |
| (1 0 −2) | 144 | 160.8 | no | 44 W–W, 10 Lu–W, 6 Ga–W, 5 Ga–Ga, 20 Ga–Lu, 4 Lu–Lu | 0.76 | 3.161 | 2.787 | 2.787 |
| (1 0 −1) | 72 | 66.1 | yes | 16 W–W, 6 Lu–W, 2 Ga–W, 10 Ga–Lu, 2 Ga–Ga, 2 Lu–Lu | 0.70 | 3.280 | 2.787 | 2.787 |
| (1 0 −1) | 72 | 66.1 | no | 2 Lu–Lu, 10 Ga–Lu, 2 Lu–W, 18 W–W, 2 Ga–Ga, 2 Ga–W | 1.03 | 3.226 | 2.788 (cut to 15 steps, as more were rejected) | rejected |
| (101) | 144 | 144.4 | yes | 20 Ga–Lu, 4 Ga–Ga, 4 Lu–Lu, 12 Lu–W, 40 W–W, 4 Ga–W | 0.75 | 3.237 | 2.798 | 2.798 |
| (100) | 144 | 125.7 | no | 4 Lu–Lu, 20 Ga–Lu, 6 Lu–W, 32 W–W, 4 Ga–W, 2 Ga–Ga | 0.80 | 3.288 | 2.800 | 2.800 |
| (1 0 −2) | 144 | 160.8 | no | 44 W–W, 10 Lu–W, 6 Ga–W, 5 Ga–Ga, 20 Ga–Lu, 4 Lu–Lu | 0.77 | 3.167 | 2.803 | 2.803 |
| (100) | 144 | 125.7 | no | 20 Ga–Lu, 4 Lu–Lu, 6 Lu–W, 32 W–W, 4 Ga–W, 2 Ga–Ga | 1.94 | 3.297 | 2.807 | 2.807 |
| (1 0 −1) | 144 | 132.2 | no | 6 Ga–W, 20 Ga–Lu, 3 Ga–Ga, 36 W–W, 4 Lu–W, 4 Lu–Lu | 0.81 | 3.224 | 2.808 | 2.807 |
| (100) | 72 | 62.9 | no | 10 Ga–Lu, 2 Lu–Lu, 2 Lu–W, 16 W–W, 2 Ga–W, 1 Ga–Ga | 0.56 | 3.259 | 2.809 | 2.809 |
| (100) | 144 | 125.7 | no | 20 Ga–Lu, 4 Lu–Lu, 6 Lu–W, 32 W–W, 4 Ga–W, 2 Ga–Ga | 0.82 | 3.291 | 2.812 | 2.811 |
| (011) | 72 | 97.5 | yes | 6 Ga–Ga, 16 Ga–Lu, 4 Ga–W, 20 W–W, 4 Lu–W | 0.31 | 2.959 | 2.813 | 2.813 |
| (4 0 −1) | 144 | 249.8 | yes | 4 Ga–Ga, 40 Ga–Lu, 8 Ga–W, 64 W–W, 8 Lu–W, 8 Lu–Lu | 0.65 | 3.281 | 2.815 | 2.815 |
| (102) | 72 | 90.3 | yes | 10 Ga–W, 2 Ga–Ga, 14 Ga–Lu, 20 W–W, 6 Lu–W, 2 Lu–Lu | 0.66 | 3.267 | 2.829 | 2.828 |
| (203) | 96 | 160.9 | yes | 40 W–W, 12 Lu–W, 4 Ga–W, 8 Ga–Ga, 24 Ga–Lu, 4 Lu–Lu | 0.68 | 3.136 | 2.842 | 2.842 |
| (1 0 −3) | 72 | 101.2 | no | 10 Ga–Lu, 2 Lu–Lu, 12 Lu–W, 24 W–W, 3 Ga–Ga, 8 Ga–W | 0.57 | 3.217 | 2.845 | 2.845 |
| (012) | 72 | 109.6 | no | 20 W–W, 12 Lu–W, 4 Ga–W, 4 Ga–Ga, 20 Ga–Lu | 0.40 | 3.123 | 2.847 | 2.847 |
| (1 0 −3) | 72 | 101.2 | yes | 28 W–W, 6 Lu–W, 2 Ga–W, 14 Ga–Lu, 4 Ga–Ga, 2 Lu–Lu | 0.70 | 3.168 | 2.850 | 2.850 |
| (1 0 −1) | 72 | 66.1 | no | 20 W–W, 2 Lu–W, 2 Ga–W, 1 Ga–Ga, 10 Ga–Lu, 2 Lu–Lu | 2.50 | 3.258 | 2.851 (cut to 40 steps, as more were rejected) | rejected |
| (4 0 −1) | 144 | 249.8 | no | 40 Ga–Lu, 6 Ga–Ga, 8 Ga–W, 64 W–W, 8 Lu–W, 8 Lu–Lu | 0.91 | 3.319 | 2.869 | 2.869 |
| (1 0 −2) | 72 | 80.4 | no | 6 Lu–W, 6 Ga–W, 20 W–W, 2 Ga–Ga, 10 Ga–Lu, 2 Lu–Lu | 0.47 | 3.218 | 2.888 | 2.888 |
| (1 0 −3) | 72 | 101.2 | yes | 6 Ga–Ga, 14 Ga–Lu, 28 W–W, 6 Lu–W, 2 Ga–W, 2 Lu–Lu | 0.82 | 3.251 | 2.892 | 2.892 |
| (012) | 72 | 109.6 | no | 24 W–W, 8 Lu–W, 4 Ga–W, 16 Ga–Lu, 6 Ga–Ga | 0.37 | 3.164 | 2.894 | 2.894 |
| (100) | 72 | 62.9 | yes | 10 Ga–Lu, 2 Ga–Ga, 2 Ga–W, 16 W–W, 2 Lu–W, 2 Lu–Lu | 0.53 | 3.349 | 2.896 | 2.896 |
| (011) | 72 | 97.5 | no | 4 Ga–Ga, 16 Ga–Lu, 8 Ga–W, 20 W–W, 4 Lu–W | 0.43 | 3.069 | 2.898 | 2.898 |
| (1 0 −2) | 72 | 80.4 | yes | 2 Lu–Lu, 14 Ga–Lu, 2 Lu–W, 20 W–W, 6 Ga–W, 2 Ga–Ga | 0.48 | 3.235 | 2.911 | 2.911 |
| (011) | 72 | 97.5 | yes | 20 W–W, 12 Lu–W, 4 Ga–W, 16 Ga–Lu, 2 Ga–Ga | 0.32 | 3.221 | 2.932 | 2.932 |
| (011) | 72 | 97.5 | no | 16 Ga–Lu, 3 Ga–Ga, 10 Ga–W, 20 W–W, 4 Lu–W | 0.45 | 3.130 | 2.943 | 2.943 |
| (011) | 72 | 97.5 | no | 24 W–W, 4 Lu–W, 6 Ga–W, 4 Ga–Ga, 16 Ga–Lu | 0.55 | 3.169 | 2.952 | 2.952 |
| (012) | 72 | 109.6 | no | 20 Ga–Lu, 4 Ga–Ga, 24 W–W, 8 Lu–W, 4 Ga–W | 0.34 | 3.240 | 2.962 | 2.962 |
| (011) | 72 | 97.5 | yes | 12 Ga–W, 16 Ga–Lu, 2 Ga–Ga, 20 W–W, 4 Lu–W | 0.43 | 3.176 | 2.974 | 2.972 |
| (012) | 72 | 109.6 | no | 8 Ga–W, 16 Ga–Lu, 4 Ga–Ga, 24 W–W, 8 Lu–W | 0.46 | 3.305 | 3.014 | 3.013 |
| (4 0 −1) | 144 | 249.8 | yes | 40 Ga–Lu, 14 Ga–Ga, 64 W–W, 8 Lu–W, 8 Ga–W, 8 Lu–Lu | 0.71 | 3.466 | 3.091 | 3.091 |
| (012) | 72 | 109.6 | yes | 4 Lu–W, 4 Ga–W, 28 W–W, 16 Ga–Lu, 6 Ga–Ga | 0.31 | 3.349 | 3.114 | 3.113 |

A face's best cut is its lowest, though a tie within 5% goes to one with like sides, and then to the one with fewest atoms.

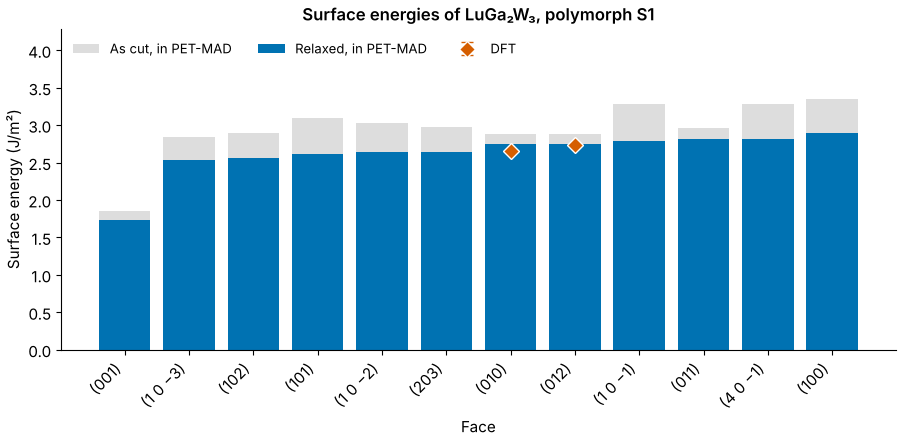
The energy of each face's best cut, before and after relaxing in PET-MAD, and in DFT for the faces that were run there, with their numerical errors where those are larger than the markers.

### The equilibrium shape

By Wulff's construction, the shape of least surface energy for its volume has each face at a distance from the centre in proportion to its γ. A face whose plane lies outside the others' doesn't appear. Where a slab's sides differ, both get their mean energy.

| Face | γ (J/m²) | Share of the area |
| --- | --- | --- |
| (001) | 1.738 | 29% |
| (1 0 −3) | 2.536 | 3% |
| (102) | 2.562 | 3% |
| (101) | 2.611 | 12% |
| (1 0 −2) | 2.639 | 6% |
| (203) | 2.642 | none |
| (010) | 2.742 | 13% |
| (012) | 2.749 | 15% |
| (1 0 −1) | 2.787 | 6% |
| (011) | 2.813 | 5% |
| (4 0 −1) | 2.815 | 7% |
| (100) | 2.896 | none |

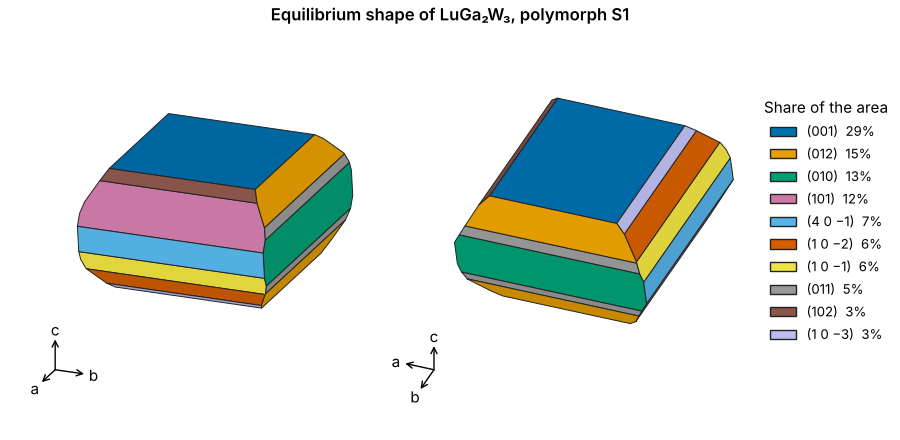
The equilibrium shape by Wulff's construction from PET-MAD's surface energies, seen from two directions. Faces that symmetry makes equal share a colour with their opposites, and the arrows are the cell's edges.

The mean over the area is Σ share × γ = 2.430 J/m², and the faces' spread about it is 18% of that. With the distances in units of γ, the shape has an area of 112.3 and a volume of 91.01, so its shape factor A/V^(2/3) is 5.55, against (36π)^(1/3) = 4.84 for a sphere. The crystal has 17.09 Å³ an atom, so a particle whose volume is that of a cube of side L has a surface energy per atom of 151.69 meV/Å² × 5.55 × 17.09 Å³/L, which is 288 meV for 5 nm, 72 meV for 20 nm and 14 meV for 100 nm.

### Slabs in DFT

The faces (010) and (012) are calculated in r²SCAN+rVV10, in VASP with a 600 eV cutoff. As it is calculated here, without spin or U, the crystal is a metal, so its levels are smeared by a Gaussian of 0.1 eV, and the energies used are energy(sigma->0). Each run starts from PET-MAD's slab. After each DFT point, the next geometry is the least of PET-MAD's energy with its slope corrected to DFT's forces, within 0.2 Å.

#### The (010) face

The slab has 72 atoms in 3 repeats of the crystal, and as cut is 11.0 Å thick between its outermost atoms, with 15.2 Å of vacuum. Its surface cell is 6.568 by 14.264 Å at 96.6°, with an area of 93.06 Å², and its k-mesh is 5×3×1. The cut breaks 16 Ga–Lu bonds, 2 Ga–Ga bonds, 4 Ga–W bonds, 4 Lu–W bonds and 20 W–W bonds in each surface cell. For speed the projectors are applied in real space, here and in the crystal's run. A symmetry turns one side into the other, so the slab has no dipole. The 24 atoms nearest the middle are held.

The crystal itself is calculated first, in a cell with the same surface vectors and a 5×3×8 mesh, so that errors of the mesh cancel. VASP printed:

```
  FREE ENERGIE OF THE ION-ELECTRON SYSTEM (eV)
  ---------------------------------------------------
  free  energy   TOTEN  =      -880.58623889 eV

  energy  without entropy=     -880.56073914  energy(sigma->0) =     -880.57348902

 POSITION                                       TOTAL-FORCE (eV/Angst)
 -----------------------------------------------------------------------------------
      3.30411      3.00981      3.30596        -0.003724      0.007047      0.000000
      1.92908     13.63320      1.10199         0.000605      0.010582     -0.000000
      1.61658     11.15833      1.10199         0.003724     -0.007047      0.000000
      2.99161      0.53493      3.30596        -0.000605     -0.010582      0.000000
     -0.02377      3.00981      3.30596        -0.005480      0.005690      0.000000
      4.62817     13.63451      1.10199        -0.005167      0.007330     -0.000000
      4.94446     11.15833      1.10199         0.005480     -0.005690     -0.000000
      0.29252      0.53363      3.30596         0.005167     -0.007330     -0.000000
      4.92583      2.10697      1.10199         0.006720     -0.026975     -0.000000
      3.28053     12.05290      3.30596        -0.006595      0.027480     -0.000000
      1.64017      2.11523      1.10199         0.006595     -0.027480     -0.000000
     -0.00514     12.06116      3.30596        -0.006720      0.026975     -0.000000
      3.27886      7.10489      3.30596        -0.000346      0.002635     -0.000000
      1.64087      4.96219      3.30596        -0.002827     -0.013272     -0.000000
      3.27983      9.20594      1.10199         0.002827      0.013272     -0.000000
      1.64183      7.06324      1.10199         0.000346     -0.002635     -0.000000
      3.28327      4.80597      1.10199         0.000973      0.008037     -0.000000
      1.63742      9.36216      3.30596        -0.000973     -0.008037     -0.000000
      0.00001      7.10559      3.30596        -0.000857      0.000788     -0.000000
      4.92402      4.97212      3.30596        -0.000127     -0.014766     -0.000000
     -0.00332      9.19601      1.10199         0.000127      0.014766     -0.000000
      4.92068      7.06255      1.10199         0.000857     -0.000788     -0.000000
     -0.00320      4.80576      1.10199        -0.001602      0.007795     -0.000000
      4.92389      9.36237      3.30596         0.001602     -0.007795     -0.000000
 -----------------------------------------------------------------------------------
    total drift:                                0.002127      0.000726     -0.000000
```

Its 24 atoms have −880.5735 eV, or −36.69056 eV each, and its largest force is 0.028 eV/Å. Those leftover forces are taken off the slab's, and the work that they do is added back to its energy, so that only the face moves the atoms.

The slab's point 1:

```
       N       E                     dE             d eps       ncg     rms          rms(c)
DAV:   1    -0.261115843243E+04   -0.26112E+04   -0.32592E+01 13110   0.154E+01    0.235E+02
DAV:   2    -0.261063009683E+04    0.52834E+00   -0.41503E+00 15705   0.635E+00    0.185E+02
DAV:   3    -0.261115285192E+04   -0.52276E+00   -0.44421E+00 15120   0.960E+00    0.344E+01
DAV:   4    -0.261078406260E+04    0.36879E+00   -0.14664E+00 15525   0.364E+00    0.104E+01
DAV:   5    -0.261077107702E+04    0.12986E-01   -0.64246E-01 15450   0.334E+00    0.918E+00
DAV:   6    -0.261079061145E+04   -0.19534E-01   -0.21509E-01 17145   0.678E-01    0.106E+01
DAV:   7    -0.261079274308E+04   -0.21316E-02   -0.26323E-02 15585   0.658E-01    0.120E+01
DAV:   8    -0.261078438947E+04    0.83536E-02   -0.77729E-02 15510   0.178E+00    0.841E+00
DAV:   9    -0.261078837607E+04   -0.39866E-02   -0.33277E-02 14670   0.754E-01    0.665E+00
DAV:  10    -0.261078774667E+04    0.62939E-03   -0.12347E-02 14640   0.290E-01    0.686E+00
DAV:  11    -0.261079610143E+04   -0.83548E-02   -0.22967E-02 16170   0.593E-01    0.729E+00
DAV:  12    -0.261084969193E+04   -0.53590E-01   -0.14298E-01 15720   0.107E+00    0.190E+01
DAV:  13    -0.261083346134E+04    0.16231E-01   -0.18835E-02 14835   0.528E-01    0.172E+01
DAV:  14    -0.261079886554E+04    0.34596E-01   -0.29186E-02 15165   0.528E-01    0.115E+01
DAV:  15    -0.261078551318E+04    0.13352E-01   -0.14573E-02 17265   0.630E-01    0.868E+00
DAV:  16    -0.261078432849E+04    0.11847E-02   -0.42524E-03 16890   0.202E-01    0.815E+00
DAV:  17    -0.261078446678E+04   -0.13829E-03   -0.98560E-04 13350   0.602E-02    0.806E+00
DAV:  18    -0.261077984243E+04    0.46244E-02   -0.32025E-03 14265   0.225E-01    0.680E+00
DAV:  19    -0.261077853603E+04    0.13064E-02   -0.21822E-03 15180   0.292E-01    0.609E+00
DAV:  20    -0.261077657071E+04    0.19653E-02   -0.19758E-03 16905   0.187E-01    0.470E+00
DAV:  21    -0.261077501965E+04    0.15511E-02   -0.33879E-03 16140   0.213E-01    0.246E+00
DAV:  22    -0.261077502032E+04   -0.67742E-06   -0.23227E-03 15990   0.141E-01    0.102E+00
DAV:  23    -0.261077519316E+04   -0.17284E-03   -0.81158E-04 13935   0.586E-02    0.818E-01
DAV:  24    -0.261077525503E+04   -0.61872E-04   -0.20724E-04 12000   0.528E-02    0.623E-01
DAV:  25    -0.261077529493E+04   -0.39902E-04   -0.14001E-04  8415   0.456E-02    0.769E-01
DAV:  26    -0.261077564489E+04   -0.34996E-03   -0.10946E-04  8280   0.491E-02    0.709E-01
DAV:  27    -0.261077607337E+04   -0.42848E-03   -0.59442E-04 14070   0.119E-01    0.119E-01
DAV:  28    -0.261077628834E+04   -0.21497E-03   -0.25991E-04 13215   0.361E-02    0.235E-01
DAV:  29    -0.261077633424E+04   -0.45900E-04   -0.53691E-05  8850   0.265E-02    0.242E-01
DAV:  30    -0.261077638908E+04   -0.54843E-04   -0.21016E-05  7380   0.155E-02    0.240E-01
DAV:  31    -0.261077641977E+04   -0.30687E-04   -0.50816E-05  7950   0.337E-02    0.109E-01
DAV:  32    -0.261077652984E+04   -0.11007E-03   -0.57975E-05  8265   0.162E-02    0.826E-02
DAV:  33    -0.261077657882E+04   -0.48975E-04   -0.11953E-05  7440   0.129E-02    0.978E-02
DAV:  34    -0.261077663313E+04   -0.54311E-04   -0.36427E-05  7440   0.129E-02    0.866E-02
DAV:  35    -0.261077662732E+04    0.58156E-05   -0.13156E-05  7425   0.123E-02
   1 F= -.26107766E+04 E0= -.26106902E+04  d E =-.172796E+00

  FREE ENERGIE OF THE ION-ELECTRON SYSTEM (eV)
  ---------------------------------------------------
  free  energy   TOTEN  =     -2610.77662732 eV

  energy  without entropy=    -2610.60383113  energy(sigma->0) =    -2610.69022922

 POSITION                                       TOTAL-FORCE (eV/Angst)
 -----------------------------------------------------------------------------------
      1.84693     13.71989      7.43380         0.142347      0.006168      0.121088
      1.62637     11.15685      7.46316         0.014512      0.095230     -0.125370
      4.71232     13.71973      7.42883        -0.152616     -0.002463      0.124210
      4.94050     11.15479      7.46348        -0.039099      0.092584     -0.129938
      3.28785      2.97157      9.88587         0.022950     -0.121307     -0.140539
      3.02935      0.50369      9.80011         0.032358     -0.013202     -0.102659
     -0.00640      2.97209      9.88587        -0.006705     -0.104932     -0.128624
      0.24993      0.50279      9.79810        -0.011666     -0.010269     -0.098444
      1.92908     13.63320     12.02795        -0.034217      0.044759     -0.038508
      1.61658     11.15833     12.02795        -0.000037      0.118314     -0.191591
      4.62817     13.63451     12.02795         0.032405      0.032660     -0.042939
      4.94446     11.15833     12.02795        -0.003326      0.105828     -0.191419
      3.30411      3.00981     14.23192         0.000037     -0.118314      0.191591
      2.99161      0.53493     14.23192         0.034217     -0.044759      0.038508
     -0.02377      3.00981     14.23192         0.003326     -0.105828      0.191419
      0.29252      0.53363     14.23192        -0.032405     -0.032660      0.042939
      1.89134     13.66445     16.45976        -0.032358      0.013202      0.102659
      1.63284     11.19656     16.37400        -0.022950      0.121307      0.140539
      4.67077     13.66535     16.46178         0.011666      0.010269      0.098444
      4.92710     11.19604     16.37401         0.006705      0.104932      0.128624
      3.29433      3.01128     18.79671        -0.014512     -0.095230      0.125370
      3.07376      0.44825     18.82608        -0.142347     -0.006168     -0.121088
     -0.01981      3.01335     18.79639         0.039099     -0.092584      0.129938
      0.20837      0.44841     18.83104         0.152616      0.002463     -0.124210
      4.92673      2.10003      7.71318        -0.007978     -0.206577     -0.236485
      1.64029      2.18073      7.63294         0.010145     -0.144253     -0.184426
      3.28035     12.10564      9.76617        -0.001754      0.229724     -0.048407
     -0.00584     12.07187      9.76038         0.009104      0.040328      0.065072
      4.92583      2.10697     12.02795        -0.009436     -0.099208      0.163797
      1.64017      2.11523     12.02795         0.018990     -0.232702      0.201063
      3.28053     12.05290     14.23192        -0.018990      0.232702     -0.201063
     -0.00514     12.06116     14.23192         0.009436      0.099208     -0.163797
      4.92653      2.09626     16.49949        -0.009104     -0.040328     -0.065072
      1.64034      2.06249     16.49370         0.001754     -0.229724      0.048407
      3.28040     11.98740     18.62694        -0.010145      0.144253      0.184426
     -0.00604     12.06810     18.54670         0.007978      0.206577      0.236485
      3.27982      9.11225      7.74563         0.034750     -0.025739      0.159703
      1.64425      7.01280      7.66936        -0.037123      0.031973     -0.493986
      3.29493      4.91705      7.78458        -0.101513      0.124532      0.208087
      0.00079      9.11478      7.74881        -0.036987     -0.203516      0.206200
      4.92174      7.01442      7.67327         0.036285      0.115944     -0.516813
     -0.01196      4.91836      7.78493         0.097766      0.096204      0.193983
      3.28127      7.11228      9.85089         0.003284     -0.257791      0.055634
      1.64216      4.92756      9.84136        -0.036332      0.302747     -0.145073
      1.63880      9.36134      9.81987         0.039446     -0.118029     -0.347013
      0.00090      7.11258      9.85045        -0.029277     -0.301662      0.092601
      4.92458      4.92391      9.84779         0.027500      0.382647     -0.145512
      4.92249      9.36117      9.81968        -0.018104     -0.128961     -0.332854
      3.27983      9.20594     12.02795         0.014883      0.047225      0.350958
      1.64183      7.06324     12.02795        -0.016774     -0.177681      0.185606
      3.28327      4.80597     12.02795        -0.012008      0.144096      0.418794
     -0.00332      9.19601     12.02795        -0.010997      0.031515      0.286316
      4.92068      7.06255     12.02795         0.029502     -0.152445      0.178051
     -0.00320      4.80576     12.02795         0.020694      0.116192      0.427578
      3.27886      7.10489     14.23192         0.016774      0.177681     -0.185606
      1.64087      4.96219     14.23192        -0.014883     -0.047225     -0.350958
      1.63742      9.36216     14.23192         0.012008     -0.144096     -0.418794
      0.00001      7.10559     14.23192        -0.029502      0.152445     -0.178051
      4.92402      4.97212     14.23192         0.010997     -0.031515     -0.286316
      4.92389      9.36237     14.23192        -0.020694     -0.116192     -0.427578
      3.27853      9.24057     16.41851         0.036332     -0.302747      0.145073
      1.63942      7.05585     16.40898        -0.003284      0.257791     -0.055634
      3.28190      4.80680     16.44000        -0.039446      0.118029      0.347013
     -0.00389      9.24423     16.41209        -0.027500     -0.382647      0.145512
      4.91980      7.05556     16.40942         0.029277      0.301662     -0.092601
     -0.00180      4.80697     16.44020         0.018104      0.128961      0.332854
      3.27644      7.15533     18.59052         0.037123     -0.031973      0.493986
      1.64087      5.05588     18.51424        -0.034750      0.025739     -0.159703
      1.62576      9.25108     18.47529         0.101513     -0.124532     -0.208087
     -0.00104      7.15371     18.58661        -0.036285     -0.115944      0.516813
      4.91990      5.05336     18.51107         0.036987      0.203516     -0.206200
      4.93265      9.24977     18.47494        -0.097766     -0.096204     -0.193983
 -----------------------------------------------------------------------------------
    total drift:                                0.006903      0.002947     -0.000003
```

The slab's point 2, which is its lowest:

```
       N       E                     dE             d eps       ncg     rms          rms(c)
DAV:   1    -0.259706332488E+04   -0.25971E+04   -0.21600E+03 11130   0.808E+01    0.825E+00
DAV:   2    -0.261058369599E+04   -0.13520E+02   -0.89933E+01 12735   0.174E+01    0.661E+00
DAV:   3    -0.261095348306E+04   -0.36979E+00   -0.46714E+00 17130   0.402E+00    0.428E+00
DAV:   4    -0.261094938091E+04    0.41021E-02   -0.38015E-01 16290   0.124E+00    0.338E+00
DAV:   5    -0.261094145845E+04    0.79225E-02   -0.62067E-02 16020   0.633E-01    0.281E+00
DAV:   6    -0.261093717126E+04    0.42872E-02   -0.38613E-02 15660   0.612E-01    0.178E+00
DAV:   7    -0.261094286366E+04   -0.56924E-02   -0.68889E-02 15765   0.649E-01    0.965E-01
DAV:   8    -0.261094776221E+04   -0.48985E-02   -0.28247E-02 16590   0.311E-01    0.915E-01
DAV:   9    -0.261094756695E+04    0.19525E-03   -0.23236E-03 15810   0.102E-01    0.852E-01
DAV:  10    -0.261094748430E+04    0.82654E-04   -0.48454E-04 11970   0.395E-02    0.808E-01
DAV:  11    -0.261094741540E+04    0.68895E-04   -0.11468E-03 13905   0.358E-01    0.448E-01
DAV:  12    -0.261094734857E+04    0.66829E-04   -0.39580E-03 16290   0.315E-01    0.340E-01
DAV:  13    -0.261094744841E+04   -0.99840E-04   -0.11798E-03 14895   0.153E-01    0.361E-01
DAV:  14    -0.261094745637E+04   -0.79584E-05   -0.14579E-04 11400   0.621E-02
   1 F= -.26109475E+04 E0= -.26108668E+04  d E =-.161390E+00

  FREE ENERGIE OF THE ION-ELECTRON SYSTEM (eV)
  ---------------------------------------------------
  free  energy   TOTEN  =     -2610.94745637 eV

  energy  without entropy=    -2610.78606588  energy(sigma->0) =    -2610.86676112

 POSITION                                       TOTAL-FORCE (eV/Angst)
 -----------------------------------------------------------------------------------
      1.91164     13.71691      7.46467         0.007738      0.014419     -0.029449
      1.63410     11.17417      7.34195        -0.016017     -0.101862      0.176262
      4.63885     13.71906      7.46412         0.014566      0.016953     -0.034654
      4.92364     11.18093      7.32863         0.015230     -0.117245      0.197385
      3.29787      2.96710      9.82829         0.015694      0.059997      0.012205
      3.02391      0.49900      9.78078        -0.031314     -0.008639     -0.012045
     -0.01521      2.96603      9.82938        -0.030012      0.062491      0.010536
      0.26679      0.49765      9.78050         0.017674     -0.010215     -0.016287
      1.92908     13.63320     12.02795        -0.031048      0.052067     -0.109443
      1.61658     11.15833     12.02795        -0.014316      0.098739     -0.328821
      4.62817     13.63451     12.02795         0.034058      0.039638     -0.112282
      4.94446     11.15833     12.02795         0.012182      0.083140     -0.324489
      3.30411      3.00981     14.23192         0.014316     -0.098739      0.328821
      2.99161      0.53493     14.23192         0.031048     -0.052067      0.109443
     -0.02377      3.00981     14.23192        -0.012182     -0.083140      0.324489
      0.29252      0.53363     14.23192        -0.034058     -0.039638      0.112282
      1.89678     13.66913     16.47909         0.031314      0.008639      0.012045
      1.62282     11.20103     16.43158        -0.015694     -0.059997     -0.012205
      4.65390     13.67049     16.47937        -0.017674      0.010215      0.016287
      4.93591     11.20210     16.43049         0.030012     -0.062491     -0.010536
      3.28659      2.99397     18.91793         0.016017      0.101862     -0.176262
      3.00906      0.45122     18.79521        -0.007738     -0.014419      0.029449
     -0.00295      2.98720     18.93125        -0.015230      0.117245     -0.197385
      0.28184      0.44908     18.79575        -0.014566     -0.016953      0.034654
      4.92328      2.11631      7.60412         0.006021      0.055011     -0.081933
      1.63876      2.14333      7.55889         0.011093     -0.081978     -0.052816
      3.28110     12.11235      9.74866        -0.013678      0.035460     -0.031872
     -0.00489     12.04215      9.71373         0.002740      0.005881     -0.034019
      4.92583      2.10697     12.02795        -0.010973     -0.013988     -0.027862
      1.64017      2.11523     12.02795         0.025977     -0.133981     -0.057233
      3.28053     12.05290     14.23192        -0.025977      0.133981      0.057233
     -0.00514     12.06116     14.23192         0.010973      0.013988      0.027862
      4.92558      2.12598     16.54614        -0.002740     -0.005881      0.034019
      1.63959      2.05578     16.51121         0.013678     -0.035460      0.031872
      3.28193     12.02481     18.70099        -0.011093      0.081978      0.052816
     -0.00259     12.05182     18.65576        -0.006021     -0.055011      0.081933
      3.28605      9.12648      7.74314        -0.026982     -0.072578     -0.176226
      1.63877      7.02835      7.59379         0.009572     -0.006156      0.156425
      3.27311      4.95035      7.76510         0.043745     -0.027366     -0.123631
     -0.00983      9.12501      7.75377         0.028685     -0.044556     -0.174919
      4.92303      7.02869      7.59125        -0.011122     -0.054508      0.175086
      0.00660      4.94627      7.76333        -0.044234     -0.009650     -0.101289
      3.27916      7.10358      9.82979         0.008276      0.022813     -0.028660
      1.63970      4.94597      9.81593        -0.000734     -0.011575      0.022055
      1.64217      9.34096      9.78803        -0.000170      0.153784      0.058572
     -0.00172      7.10064      9.83313         0.003026      0.021061     -0.040120
      4.92547      4.95432      9.81490        -0.006811     -0.045560      0.043660
      4.91869      9.34025      9.78972        -0.001173      0.153524      0.066419
      3.27983      9.20594     12.02795        -0.000137     -0.109483      0.194409
      1.64183      7.06324     12.02795        -0.016301     -0.226367      0.047697
      3.28327      4.80597     12.02795         0.004750      0.132018      0.248303
     -0.00332      9.19601     12.02795         0.001581     -0.121955      0.126735
      4.92068      7.06255     12.02795         0.016572     -0.186961      0.048433
     -0.00320      4.80576     12.02795        -0.002161      0.084842      0.263244
      3.27886      7.10489     14.23192         0.016301      0.226367     -0.047697
      1.64087      4.96219     14.23192         0.000137      0.109483     -0.194409
      1.63742      9.36216     14.23192        -0.004750     -0.132018     -0.248303
      0.00001      7.10559     14.23192        -0.016572      0.186961     -0.048433
      4.92402      4.97212     14.23192        -0.001581      0.121955     -0.126735
      4.92389      9.36237     14.23192         0.002161     -0.084842     -0.263244
      3.28099      9.22217     16.44395         0.000734      0.011575     -0.022055
      1.64154      7.06455     16.43009        -0.008276     -0.022813      0.028660
      3.27853      4.82717     16.47184         0.000170     -0.153784     -0.058572
     -0.00477      9.21381     16.44497         0.006811      0.045560     -0.043660
      4.92241      7.06750     16.42675        -0.003026     -0.021061      0.040120
      0.00201      4.82788     16.47015         0.001173     -0.153524     -0.066419
      3.28193      7.13978     18.66609        -0.009572      0.006156     -0.156425
      1.63464      5.04166     18.51674         0.026982      0.072578      0.176226
      1.64758      9.21778     18.49477        -0.043745      0.027366      0.123631
     -0.00233      7.13944     18.66862         0.011122      0.054508     -0.175086
      4.93053      5.04312     18.50611        -0.028685      0.044556      0.174919
      4.91410      9.22186     18.49654         0.044234      0.009650      0.101289
 -----------------------------------------------------------------------------------
    total drift:                                0.006998      0.002946      0.000007
```

The slab's point 3:

```
       N       E                     dE             d eps       ncg     rms          rms(c)
DAV:   1    -0.261093801046E+04   -0.26109E+04   -0.14919E-04 10350   0.719E-02    0.586E-01
DAV:   2    -0.261093797641E+04    0.34047E-04   -0.96091E-05  9960   0.124E-01    0.443E-01
DAV:   3    -0.261093809837E+04   -0.12196E-03   -0.48154E-04 13425   0.192E-01    0.499E-02
DAV:   4    -0.261093810433E+04   -0.59596E-05   -0.15173E-04 11730   0.627E-02    0.404E-02
DAV:   5    -0.261093810169E+04    0.26433E-05   -0.13276E-05  6465   0.340E-02    0.238E-02
DAV:   6    -0.261093812664E+04   -0.24946E-04   -0.43086E-05  8415   0.347E-02    0.205E-02
DAV:   7    -0.261093814870E+04   -0.22066E-04   -0.31396E-05  7425   0.342E-02    0.116E-02
DAV:   8    -0.261093816072E+04   -0.12014E-04   -0.70533E-06  6570   0.128E-02
   1 F= -.26109382E+04 E0= -.26108580E+04  d E =-.160404E+00

  FREE ENERGIE OF THE ION-ELECTRON SYSTEM (eV)
  ---------------------------------------------------
  free  energy   TOTEN  =     -2610.93816072 eV

  energy  without entropy=    -2610.77775655  energy(sigma->0) =    -2610.85795863
```

The slab's point 4:

```
       N       E                     dE             d eps       ncg     rms          rms(c)
DAV:   1    -0.261091840383E+04   -0.26109E+04   -0.84034E-05  8655   0.532E-02    0.835E-01
DAV:   2    -0.261091826288E+04    0.14096E-03   -0.13412E-04 10185   0.236E-01    0.646E-01
DAV:   3    -0.261091826500E+04   -0.21243E-05   -0.13815E-03 14595   0.588E-01    0.136E-01
DAV:   4    -0.261091826321E+04    0.17933E-05   -0.50334E-04 13860   0.119E-01    0.145E-01
DAV:   5    -0.261091828118E+04   -0.17975E-04   -0.12030E-04  8820   0.215E-02    0.166E-01
DAV:   6    -0.261091833352E+04   -0.52332E-04   -0.12380E-05  6840   0.108E-01    0.196E-01
DAV:   7    -0.261091839954E+04   -0.66026E-04   -0.12704E-04  9225   0.190E-01    0.180E-01
DAV:   8    -0.261091833215E+04    0.67395E-04   -0.92139E-05  9660   0.112E-01    0.142E-01
DAV:   9    -0.261091826931E+04    0.62831E-04   -0.25184E-05  6735   0.977E-02    0.120E-01
DAV:  10    -0.261091819498E+04    0.74334E-04   -0.35174E-05  7905   0.118E-01    0.850E-02
DAV:  11    -0.261091817898E+04    0.16001E-04   -0.45840E-05  8115   0.312E-02
   1 F= -.26109182E+04 E0= -.26108370E+04  d E =-.162387E+00

  FREE ENERGIE OF THE ION-ELECTRON SYSTEM (eV)
  ---------------------------------------------------
  free  energy   TOTEN  =     -2610.91817898 eV

  energy  without entropy=    -2610.75579230  energy(sigma->0) =    -2610.83698564
```

For each point the relaxation's driver returned the following. Its force is the largest on a free atom, after the crystal's are taken off.

| Point | Energy (eV) | Work added back (eV) | Largest force (eV/Å) | Surface energy (J/m²) | Expected further fall (J/m²) | Electronic cycles |
| --- | --- | --- | --- | --- | --- | --- |
| 1 | −2610.6902 | 0.0033 | 0.531 | 2.6715 | 0.0227 | 35 |
| 2 | −2610.8668 | 0.0041 | 0.228 | 2.6563 | 0.0100 | 14 |
| 3 | −2610.8580 | 0.0050 | 0.258 | 2.6572 | 0.0099 | 8 |
| 4 | −2610.8370 | 0.0034 | 0.256 | 2.6588 | 0.0143 | 11 |

At the lowest point, γ = (E_slab + W − N e_crystal)/2A = (−2610.8668 + (0.0041) − 72 × (−36.69056))/(2 × 93.06) = 0.16580 eV/Å², or 2.656 J/m². The later steps didn't lower it. PET-MAD gave 2.742. The largest force on a held atom is 0.34 eV/Å. The relaxation was stopped before it finished, and a further step is expected to gain 0.010 J/m², so this is an upper bound.

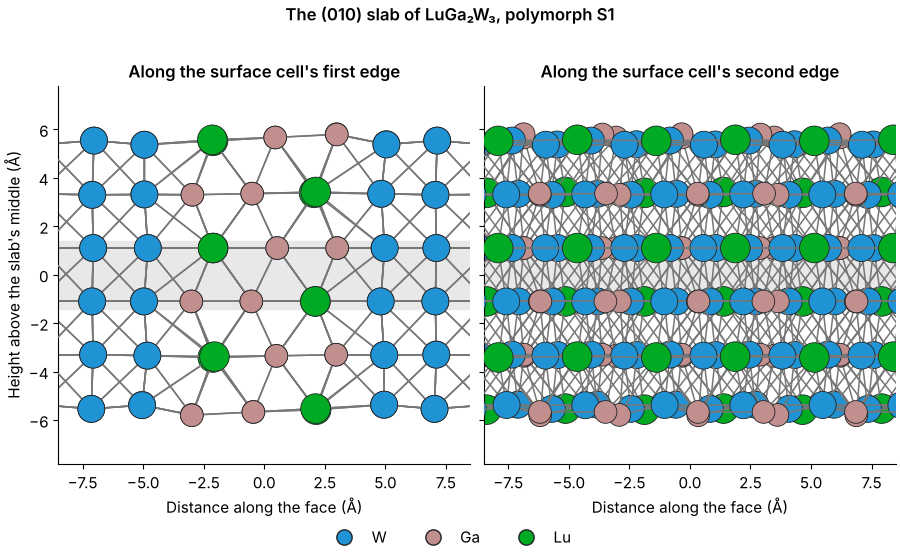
The (010) slab at its lowest point in DFT, seen edge on from two directions, with vacuum above and below. The grey band spans the atoms that were held where the crystal has them.

To test the thickness, the same cut is relaxed in PET-MAD with more repeats and a deeper skin of free atoms, in the cut's own symmetry. It returned:

| Atoms | Thickness (Å) | Energy (eV) | Crystal's energy per atom (eV) | γ (J/m²) |
| --- | --- | --- | --- | --- |
| 72 | 11.02 | −590.3985 | −8.642356 | 2.7419 |
| 96 | 15.43 | −797.8108 | −8.642356 | 2.7422 |

Once relaxed it has Ga, Lu and W outermost. The atom that moved most is Ga 23, by 0.29 Å. The atoms are numbered in the order of VASP's output. In the table x and y lie in the face and z is the height above the slab's middle, all in Å. The move is from the atom's place in the crystal, and a positive outward move is away from the middle. Neighbours are counted out to the bonds' cutoffs.

| Atom | x | y | z | Move | Outward | Neighbours in the crystal, as cut and relaxed |
| --- | --- | --- | --- | --- | --- | --- |
| Ga 1 | 1.912 | 13.717 | −5.665 | 0.177 | +0.155 | 10, 7, 7 |
| Ga 2 | 1.634 | 11.174 | −5.788 | 0.279 | +0.278 | 9, 6, 6 |
| Ga 3 | 4.639 | 13.719 | −5.666 | 0.178 | +0.156 | 10, 7, 7 |
| Ga 4 | 4.924 | 11.181 | −5.801 | 0.293 | +0.291 | 9, 6, 6 |
| Ga 5 | 3.298 | 2.967 | −3.302 | 0.043 | −0.004 | 9, 9, 9 |
| Ga 6 | 3.024 | 0.499 | −3.349 | 0.065 | +0.043 | 10, 10, 10 |
| Ga 7 | −0.015 | 2.966 | −3.301 | 0.045 | −0.005 | 9, 9, 9 |
| Ga 8 | 0.267 | 0.498 | −3.349 | 0.062 | +0.043 | 10, 10, 10 |
| Ga 9 | 1.929 | 13.633 | −1.102 | held |  | 10, 10, 10 |
| Ga 10 | 1.617 | 11.158 | −1.102 | held |  | 9, 9, 9 |
| Ga 11 | 4.628 | 13.635 | −1.102 | held |  | 10, 10, 10 |
| Ga 12 | 4.944 | 11.158 | −1.102 | held |  | 9, 9, 9 |
| Ga 13 | 3.304 | 3.010 | 1.102 | held |  | 9, 9, 9 |
| Ga 14 | 2.992 | 0.535 | 1.102 | held |  | 10, 10, 10 |
| Ga 15 | −0.024 | 3.010 | 1.102 | held |  | 9, 9, 9 |
| Ga 16 | 0.293 | 0.534 | 1.102 | held |  | 10, 10, 10 |
| Ga 17 | 1.897 | 13.669 | 3.349 | 0.065 | +0.043 | 10, 10, 10 |
| Ga 18 | 1.623 | 11.201 | 3.302 | 0.043 | −0.004 | 9, 9, 9 |
| Ga 19 | 4.654 | 13.670 | 3.349 | 0.062 | +0.043 | 10, 10, 10 |
| Ga 20 | 4.936 | 11.202 | 3.301 | 0.045 | −0.005 | 9, 9, 9 |
| Ga 21 | 3.287 | 2.994 | 5.788 | 0.279 | +0.278 | 9, 6, 6 |
| Ga 22 | 3.009 | 0.451 | 5.665 | 0.177 | +0.155 | 10, 7, 7 |
| Ga 23 | −0.003 | 2.987 | 5.801 | 0.293 | +0.291 | 9, 6, 6 |
| Ga 24 | 0.282 | 0.449 | 5.666 | 0.178 | +0.156 | 10, 7, 7 |
| Lu 25 | 4.923 | 2.116 | −5.526 | 0.019 | +0.016 | 16, 11, 11 |
| Lu 26 | 1.639 | 2.143 | −5.571 | 0.067 | +0.061 | 16, 11, 11 |
| Lu 27 | 3.281 | 12.112 | −3.381 | 0.096 | +0.075 | 16, 16, 16 |
| Lu 28 | −0.005 | 12.042 | −3.416 | 0.112 | +0.110 | 16, 16, 16 |
| Lu 29 | 4.926 | 2.107 | −1.102 | held |  | 16, 16, 16 |
| Lu 30 | 1.640 | 2.115 | −1.102 | held |  | 16, 16, 16 |
| Lu 31 | 3.281 | 12.053 | 1.102 | held |  | 16, 16, 16 |
| Lu 32 | −0.005 | 12.061 | 1.102 | held |  | 16, 16, 16 |
| Lu 33 | 4.926 | 2.126 | 3.416 | 0.112 | +0.110 | 16, 16, 16 |
| Lu 34 | 1.640 | 2.056 | 3.381 | 0.096 | +0.075 | 16, 16, 16 |
| Lu 35 | 3.282 | 12.025 | 5.571 | 0.067 | +0.061 | 16, 11, 11 |
| Lu 36 | −0.003 | 12.052 | 5.526 | 0.019 | +0.016 | 16, 11, 11 |
| W 37 | 3.286 | 9.126 | −5.387 | 0.147 | −0.123 | 14, 10, 10 |
| W 38 | 1.639 | 7.028 | −5.536 | 0.044 | +0.026 | 14, 10, 10 |
| W 39 | 3.273 | 4.950 | −5.365 | 0.205 | −0.145 | 14, 10, 10 |
| W 40 | −0.010 | 9.125 | −5.376 | 0.152 | −0.134 | 14, 10, 10 |
| W 41 | 4.923 | 7.029 | −5.539 | 0.044 | +0.029 | 14, 10, 10 |
| W 42 | 0.007 | 4.946 | −5.367 | 0.201 | −0.143 | 14, 10, 10 |
| W 43 | 3.279 | 7.104 | −3.300 | 0.006 | −0.006 | 14, 14, 14 |
| W 44 | 1.640 | 4.946 | −3.314 | 0.018 | +0.008 | 14, 14, 14 |
| W 45 | 1.642 | 9.341 | −3.342 | 0.042 | +0.036 | 14, 14, 14 |
| W 46 | −0.002 | 7.101 | −3.297 | 0.011 | −0.009 | 14, 14, 14 |
| W 47 | 4.925 | 4.954 | −3.315 | 0.020 | +0.009 | 14, 14, 14 |
| W 48 | 4.919 | 9.340 | −3.340 | 0.041 | +0.034 | 14, 14, 14 |
| W 49 | 3.280 | 9.206 | −1.102 | held |  | 14, 14, 14 |
| W 50 | 1.642 | 7.063 | −1.102 | held |  | 14, 14, 14 |
| W 51 | 3.283 | 4.806 | −1.102 | held |  | 14, 14, 14 |
| W 52 | −0.003 | 9.196 | −1.102 | held |  | 14, 14, 14 |
| W 53 | 4.921 | 7.063 | −1.102 | held |  | 14, 14, 14 |
| W 54 | −0.003 | 4.806 | −1.102 | held |  | 14, 14, 14 |
| W 55 | 3.279 | 7.105 | 1.102 | held |  | 14, 14, 14 |
| W 56 | 1.641 | 4.962 | 1.102 | held |  | 14, 14, 14 |
| W 57 | 1.637 | 9.362 | 1.102 | held |  | 14, 14, 14 |
| W 58 | 0.000 | 7.106 | 1.102 | held |  | 14, 14, 14 |
| W 59 | 4.924 | 4.972 | 1.102 | held |  | 14, 14, 14 |
| W 60 | 4.924 | 9.362 | 1.102 | held |  | 14, 14, 14 |
| W 61 | 3.281 | 9.222 | 3.314 | 0.018 | +0.008 | 14, 14, 14 |
| W 62 | 1.642 | 7.065 | 3.300 | 0.006 | −0.006 | 14, 14, 14 |
| W 63 | 3.279 | 4.827 | 3.342 | 0.042 | +0.036 | 14, 14, 14 |
| W 64 | −0.005 | 9.214 | 3.315 | 0.020 | +0.009 | 14, 14, 14 |
| W 65 | 4.922 | 7.067 | 3.297 | 0.011 | −0.009 | 14, 14, 14 |
| W 66 | 0.002 | 4.828 | 3.340 | 0.041 | +0.034 | 14, 14, 14 |
| W 67 | 3.282 | 7.140 | 5.536 | 0.044 | +0.026 | 14, 10, 10 |
| W 68 | 1.635 | 5.042 | 5.387 | 0.147 | −0.123 | 14, 10, 10 |
| W 69 | 1.648 | 9.218 | 5.365 | 0.205 | −0.145 | 14, 10, 10 |
| W 70 | −0.002 | 7.139 | 5.539 | 0.044 | +0.029 | 14, 10, 10 |
| W 71 | 4.931 | 5.043 | 5.376 | 0.152 | −0.134 | 14, 10, 10 |
| W 72 | 4.914 | 9.222 | 5.367 | 0.201 | −0.143 | 14, 10, 10 |

These are the cut slab's bonds that have an atom within 2 Å of the outermost ones, with the same pairs of atoms after relaxing.

| Bond | Count | Mean and range as cut (Å) | Relaxed (Å) |
| --- | --- | --- | --- |
| Ga–Ga | 10 | 2.545 (2.49 to 2.70) | 2.594 (2.56 to 2.73) |
| Ga–W | 16 | 2.699 (2.54 to 2.84) | 2.812 (2.66 to 3.07) |
| Ga–Lu | 40 | 3.053 (2.88 to 3.33) | 3.094 (2.88 to 3.40) |
| Lu–Lu | 4 | 3.284 (3.28 to 3.29) | 3.285 (3.28) |
| Lu–W | 16 | 3.382 (3.15 to 3.61) | 3.422 (3.25 to 3.60) |
| W–W | 68 | 2.929 (2.69 to 3.29) | 2.864 (2.62 to 3.30) |

The surface stress f is the face's pull on the crystal along it. VASP printed these stresses for the slab's lowest point and then for the crystal, where a negative one is tension. x and y are those of the coordinates above, in which the surface cell's edges are (6.568, 0.000) and (−1.648, 14.168) Å.

```
  Direction    XX          YY          ZZ          XY          YZ          ZX
  in kB     -28.09975   -22.30978    -5.18592     0.26779     1.25805    -0.08836

  Direction    XX          YY          ZZ          XY          YZ          ZX
  in kB       5.00689     5.04283     5.63692     0.02367     0.00000     0.00000
```

With the slab's cell of 2443.7 Å³, and the 1230.6 Å³ that its atoms fill in the crystal, f = −0.01 (σ_slab V_slab − σ_crystal V_crystal)/2A in N/m. So f_xx = −0.01 × (−28.100 × 2443.7 − (5.007) × 1230.6)/(2 × 93.06) = 4.02 N/m, and likewise f_yy = 3.26 and f_xy = −0.03. Its principal values are 3.26 and 4.02 N/m. A positive value means that the face would shrink, and each is the mean of the slab's two sides.

At point 1, one step from the lowest, the slab's stress was:

```
  Direction    XX          YY          ZZ          XY          YZ          ZX
  in kB     -25.35400   -17.58403     4.18815     0.21133     0.54195     0.12450
```

That step changes a principal value by at most 0.62 N/m.

The error bar of this face's principal stresses, in N/m, is 0.620 for the last step. It leaves out the mesh, the thickness and the held atoms.

#### The (012) face

The slab has 72 atoms in 3 repeats of the crystal, and as cut is 13.7 Å thick between its outermost atoms, with 15.2 Å of vacuum. Its surface cell is 6.568 by 16.768 Å at 95.6°, with an area of 109.60 Å², and its k-mesh is 5×2×1. The cut breaks 6 Ga–Ga bonds, 24 Ga–Lu bonds, 4 Ga–W bonds, 20 W–W bonds and 4 Lu–W bonds in each surface cell. For speed the projectors are applied in real space, here and in the crystal's run. A symmetry turns one side into the other, so the slab has no dipole. The 36 atoms nearest the middle are held.

The crystal itself is calculated first, in a cell with the same surface vectors and a 5×2×9 mesh, so that errors of the mesh cancel. VASP printed:

```
  FREE ENERGIE OF THE ION-ELECTRON SYSTEM (eV)
  ---------------------------------------------------
  free  energy   TOTEN  =      -880.59012187 eV

  energy  without entropy=     -880.56487203  energy(sigma->0) =     -880.57749695

 POSITION                                       TOTAL-FORCE (eV/Angst)
 -----------------------------------------------------------------------------------
      3.30411      1.97329      1.95975         0.002248      0.005890      0.003665
      1.92908     14.48625      1.95832        -0.008353      0.012031      0.007486
      1.61658     12.38495      0.65082        -0.002248     -0.005890     -0.003665
      2.99161     -0.12801      0.65225         0.008353     -0.012031     -0.007486
     -0.02377      1.97329      1.95975        -0.003797      0.003200      0.001991
      4.62817     14.48736      1.95901         0.003373      0.003814      0.002373
      4.94446     12.38495      0.65082         0.003797     -0.003200     -0.001991
      0.29252     -0.12911      0.65156        -0.003373     -0.003814     -0.002373
      4.92583      0.04236      3.35406         0.003584     -0.009684     -0.006025
      3.28053     11.98011      2.99472        -0.001931      0.007583      0.004718
      1.64017      0.04937      3.35843         0.001931     -0.007583     -0.004718
     -0.00514     11.98713      2.99909        -0.003584      0.009684      0.006025
      3.27886      7.77900      0.38064         0.005573      0.029600      0.018418
      1.64087      3.63097      2.99121        -0.008072     -0.017567     -0.010931
      3.27983      8.39852      3.36194         0.008072      0.017567      0.010931
      1.64183      6.57925      2.22993        -0.005573     -0.029600     -0.018418
      3.28327      4.66271      1.03739        -0.002008      0.012500      0.007778
      1.63742      9.69553      1.57318         0.002008     -0.012500     -0.007778
      0.00001      7.77958      0.38101         0.004654      0.021964      0.013667
      4.92402      3.63940      2.99646        -0.002379     -0.016334     -0.010163
     -0.00332      8.39008      3.35669         0.002379      0.016334      0.010163
      4.92068      6.57866      2.22956        -0.004654     -0.021964     -0.013667
     -0.00320      4.66253      1.03728         0.013613      0.010167      0.006326
      4.92389      9.69571      1.57329        -0.013613     -0.010167     -0.006326
 -----------------------------------------------------------------------------------
    total drift:                                0.002633      0.002118     -0.000148
```

Its 24 atoms have −880.5775 eV, or −36.69073 eV each, and its largest force is 0.035 eV/Å. Those leftover forces are taken off the slab's, and the work that they do is added back to its energy, so that only the face moves the atoms.

The slab's point 1:

```
       N       E                     dE             d eps       ncg     rms          rms(c)
DAV:   1     0.307144800386E+05    0.30714E+05   -0.41571E+05 13455   0.417E+03
DAV:   2     0.993472083851E+04   -0.20780E+05   -0.19560E+05 11115   0.128E+03
DAV:   3    -0.178185661856E+03   -0.10113E+05   -0.96853E+04 10815   0.547E+02
DAV:   4    -0.263587965078E+04   -0.24577E+04   -0.23599E+04  9075   0.281E+02
DAV:   5    -0.288970406609E+04   -0.25382E+03   -0.24260E+03 11145   0.906E+01
DAV:   6    -0.291181272727E+04   -0.22109E+02   -0.21668E+02 12930   0.209E+01    0.263E+02
DAV:   7    -0.261621831614E+04    0.29559E+03   -0.56928E+01 11145   0.181E+01    0.262E+02
DAV:   8    -0.261242888364E+04    0.37894E+01   -0.10002E+01 12135   0.714E+00    0.254E+02
DAV:   9    -0.265732907941E+04   -0.44900E+02   -0.45617E+02 10785   0.405E+01    0.495E+01
DAV:  10    -0.260639389670E+04    0.50935E+02   -0.10205E+02 11715   0.292E+01    0.282E+01
DAV:  11    -0.260853547832E+04   -0.21416E+01   -0.20759E+01  9795   0.576E+00    0.208E+01
DAV:  12    -0.260690966154E+04    0.16258E+01   -0.28729E+00 12315   0.297E+00    0.201E+01
DAV:  13    -0.260635716293E+04    0.55250E+00   -0.67693E-01 11700   0.148E+00    0.186E+01
DAV:  14    -0.260509323180E+04    0.12639E+01   -0.99342E-01 10965   0.265E+00    0.175E+01
DAV:  15    -0.260466364850E+04    0.42958E+00   -0.99196E+00 11670   0.114E+01    0.614E+00
DAV:  16    -0.260460888108E+04    0.54767E-01   -0.23289E+00 11760   0.454E+00    0.823E+00
DAV:  17    -0.260460598470E+04    0.28964E-02   -0.41506E-01 11790   0.151E+00    0.843E+00
DAV:  18    -0.260459938359E+04    0.66011E-02   -0.89125E-02 10725   0.995E-01    0.918E+00
DAV:  19    -0.260447520287E+04    0.12418E+00   -0.12163E-01 11325   0.162E+00    0.851E+00
DAV:  20    -0.260442810349E+04    0.47099E-01   -0.23959E-01 11865   0.258E+00    0.652E+00
DAV:  21    -0.260442608913E+04    0.20144E-02   -0.82544E-02 12000   0.123E+00    0.538E+00
DAV:  22    -0.260442187540E+04    0.42137E-02   -0.36063E-02 11460   0.449E-01    0.456E+00
DAV:  23    -0.260442273523E+04   -0.85983E-03   -0.64877E-03 12495   0.140E-01    0.466E+00
DAV:  24    -0.260441713681E+04    0.55984E-02   -0.66601E-03 11085   0.508E-01    0.413E+00
DAV:  25    -0.260441321798E+04    0.39188E-02   -0.17092E-02 12240   0.867E-01    0.394E+00
DAV:  26    -0.260441127137E+04    0.19466E-02   -0.14008E-02 12075   0.111E+00    0.354E+00
DAV:  27    -0.260440933766E+04    0.19337E-02   -0.86217E-03 11820   0.885E-01    0.338E+00
DAV:  28    -0.260440971147E+04   -0.37382E-03   -0.62930E-03 12555   0.309E-01    0.346E+00
DAV:  29    -0.260440984864E+04   -0.13717E-03   -0.23560E-03 10395   0.863E-02    0.343E+00
DAV:  30    -0.260440984203E+04    0.66106E-05   -0.29503E-04  9105   0.290E-02    0.348E+00
DAV:  31    -0.260440964221E+04    0.19982E-03   -0.12925E-03 10890   0.426E-01    0.370E+00
DAV:  32    -0.260440971356E+04   -0.71343E-04   -0.39372E-04 10905   0.120E-01    0.369E+00
DAV:  33    -0.260440996449E+04   -0.25094E-03   -0.11905E-03 10905   0.420E-01    0.325E+00
DAV:  34    -0.260442032661E+04   -0.10362E-01   -0.20606E-02 10830   0.142E+00    0.177E+00
DAV:  35    -0.260442046528E+04   -0.13867E-03   -0.64618E-03 12300   0.296E-01    0.168E+00
DAV:  36    -0.260442062055E+04   -0.15527E-03   -0.14166E-03 10230   0.671E-02    0.165E+00
DAV:  37    -0.260442051762E+04    0.10294E-03   -0.17772E-04  8805   0.435E-02    0.164E+00
DAV:  38    -0.260442012624E+04    0.39138E-03   -0.89946E-05  6750   0.109E-01    0.163E+00
DAV:  39    -0.260441889817E+04    0.12281E-02   -0.11278E-03 10860   0.439E-01    0.157E+00
DAV:  40    -0.260441764448E+04    0.12537E-02   -0.44583E-03 11070   0.771E-01    0.184E+00
DAV:  41    -0.260441816064E+04   -0.51616E-03   -0.32642E-03 10575   0.119E-01    0.188E+00
DAV:  42    -0.260441834008E+04   -0.17943E-03   -0.51672E-04  9075   0.129E-01    0.184E+00
DAV:  43    -0.260441861648E+04   -0.27640E-03   -0.25587E-04  8100   0.252E-01    0.184E+00
DAV:  44    -0.260442044678E+04   -0.18303E-02   -0.17473E-03 11115   0.466E-01    0.115E+00
DAV:  45    -0.260442095022E+04   -0.50345E-03   -0.89720E-04 11250   0.169E-01    0.106E+00
DAV:  46    -0.260442108324E+04   -0.13302E-03   -0.33730E-04  8955   0.560E-02    0.104E+00
DAV:  47    -0.260442203131E+04   -0.94807E-03   -0.17058E-04  8055   0.114E-01    0.881E-01
DAV:  48    -0.260442688074E+04   -0.48494E-02   -0.26310E-03 11100   0.435E-01    0.475E-01
DAV:  49    -0.260442866251E+04   -0.17818E-02   -0.15391E-03 11820   0.310E-01    0.568E-01
DAV:  50    -0.260442939563E+04   -0.73312E-03   -0.59981E-04 11820   0.602E-02    0.725E-01
DAV:  51    -0.260442950457E+04   -0.10894E-03   -0.91926E-05  7305   0.375E-02    0.754E-01
DAV:  52    -0.260442924540E+04    0.25917E-03   -0.69722E-05  6510   0.451E-02    0.780E-01
DAV:  53    -0.260443024457E+04   -0.99916E-03   -0.13201E-04  7350   0.208E-01    0.102E+00
DAV:  54    -0.260443174080E+04   -0.14962E-02   -0.88016E-04 10845   0.349E-01    0.115E+00
DAV:  55    -0.260443296127E+04   -0.12205E-02   -0.64784E-04 11190   0.186E-01    0.124E+00
DAV:  56    -0.260443304971E+04   -0.88440E-04   -0.15339E-04  8475   0.126E-01    0.118E+00
DAV:  57    -0.260443391277E+04   -0.86306E-03   -0.65247E-04 10800   0.199E-01    0.108E+00
DAV:  58    -0.260443443716E+04   -0.52439E-03   -0.48365E-04 10395   0.923E-02    0.108E+00
DAV:  59    -0.260443460186E+04   -0.16470E-03   -0.10649E-04  7140   0.123E-01    0.100E+00
DAV:  60    -0.260443497152E+04   -0.36966E-03   -0.33552E-04 10455   0.161E-01    0.795E-01
DAV:  61    -0.260443503476E+04   -0.63234E-04   -0.16231E-04  8550   0.754E-02    0.729E-01
DAV:  62    -0.260443507719E+04   -0.42433E-04   -0.21449E-04  9510   0.880E-02    0.527E-01
DAV:  63    -0.260443495741E+04    0.11978E-03   -0.14042E-04  8685   0.725E-02    0.468E-01
DAV:  64    -0.260443496365E+04   -0.62396E-05   -0.50468E-05  5700   0.716E-02
   1 F= -.26044350E+04 E0= -.26043436E+04  d E =-.182650E+00

  FREE ENERGIE OF THE ION-ELECTRON SYSTEM (eV)
  ---------------------------------------------------
  free  energy   TOTEN  =     -2604.43496365 eV

  energy  without entropy=    -2604.25231379  energy(sigma->0) =    -2604.34363872

 POSITION                                       TOTAL-FORCE (eV/Angst)
 -----------------------------------------------------------------------------------
      3.28746      1.88032      7.61201        -0.028050      0.037961      0.093586
     -0.00750      1.88153      7.61290         0.042033      0.027810      0.086673
      5.12250     14.18930      9.91804        -0.073654     -0.084918      0.023056
      1.43777     14.19094      9.91745         0.060867     -0.085741      0.019621
      1.88545     11.96055     11.19969         0.037534      0.206884     -0.007752
      4.67034     11.96298     11.19976        -0.046810      0.204062     -0.009417
      1.64718     16.29420     11.41209        -0.004900     -0.076839     -0.139457
      4.90616     16.29462     11.41221         0.018220     -0.076981     -0.134872
      1.61658      7.72743     13.79623         0.027820      0.234911      0.175885
      4.94446      7.72743     13.79623        -0.045865      0.214360      0.178456
      5.21321     11.90037     13.79697        -0.231979     -0.042337     -0.320622
      1.34407     11.90148     13.79766         0.221473     -0.050679     -0.326592
      1.92908      9.82873     15.10373        -0.230299      0.046816      0.327304
      4.62817      9.82983     15.10442         0.240085      0.039726      0.322348
      1.65656     14.00278     15.10516        -0.030341     -0.238130     -0.174798
      4.89693     14.00278     15.10516         0.046290     -0.217812     -0.177448
      1.62597      5.43600     17.48929        -0.007707      0.077417      0.139674
      4.93522      5.43558     17.48917        -0.005338      0.081685      0.134310
      5.17105      9.76723     17.70163         0.038150     -0.208017      0.008641
      1.38769      9.76966     17.70169        -0.037925     -0.210972      0.007184
      1.83537      7.53927     18.98393        -0.066340      0.088075     -0.018008
      4.71889      7.54091     18.98334         0.081648      0.087726     -0.021496
      4.92819      3.16167     21.28849        -0.030444     -0.027398     -0.085475
      1.63323      3.16288     21.28938         0.029668     -0.039922     -0.093952
      3.27842     16.68547      9.08357        -0.025670     -0.344187     -0.120482
      1.64021      0.01355      9.10830         0.021920     -0.249929     -0.221494
      3.28053      9.65135     12.39755        -0.007613      0.250970     -0.563877
     -0.00514      9.65836     12.40192        -0.001588      0.113058     -0.668563
      3.27828     14.40060     12.75689        -0.012441     -0.560713     -0.000142
     -0.00738     14.40761     12.76126         0.010646     -0.366333      0.025206
      3.28053      7.32259     16.14013        -0.013789      0.368957     -0.029007
     -0.00514      7.32960     16.14449         0.008960      0.551072     -0.002000
      3.27828     12.07184     16.49947        -0.000166     -0.120140      0.669419
     -0.00738     12.07885     16.50383         0.003499     -0.256971      0.560441
      3.28048      5.02965     19.79309        -0.023117      0.247655      0.223058
     -0.00527      5.04474     19.81781         0.022141      0.352216      0.124836
      1.64348      3.58491      8.78611        -0.029539      0.280502      0.080485
      4.92433      3.58420      8.78297        -0.000287      0.344669      0.127155
      3.28013      5.43710      9.80564         0.044043      0.056153     -0.212576
      0.00250      5.43539      9.80382        -0.046789     -0.014550     -0.237208
     -0.00669      2.33971     10.47924         0.084533      0.231928     -0.408875
      3.28719      2.33979     10.47939        -0.086339      0.227092     -0.388789
      1.63431      7.16687     11.00307         0.046935     -0.098487      0.171844
      4.93100      7.16524     11.00354        -0.063340     -0.085226      0.163032
      4.92068      4.24990     11.63239         0.037521     -0.395983      0.298836
      1.64183      4.25049     11.63276        -0.023897     -0.465186      0.293603
      1.64087      1.30221     12.39404        -0.013937     -0.052768      0.629310
      4.92402      1.31064     12.39929         0.012370     -0.143602      0.543661
     -0.00332      6.06132     12.75952        -0.004355      0.259280     -0.239924
      3.27983      6.06975     12.76477         0.025026      0.298398     -0.293031
      3.27886      3.12147     13.52605         0.012858      0.127976      0.260361
      0.00001      3.12206     13.52642        -0.009774      0.103768      0.182069
      6.56504      0.00501     14.18269         0.052475      0.371077      0.099512
      3.28327      0.00519     14.18280        -0.052394      0.362682      0.081464
      1.63742      5.03801     14.71859         0.052843     -0.362789     -0.081799
      4.92389      5.03819     14.71870        -0.051982     -0.371415     -0.099903
      4.92068      1.92114     15.37497         0.010341     -0.102671     -0.182415
      1.64183      1.92173     15.37533        -0.012155     -0.126331     -0.260786
     -0.00668     15.66045     16.13662        -0.024627     -0.297192      0.293018
      3.27647     15.66888     16.14187         0.005439     -0.258006      0.239608
     -0.00332      3.73256     16.50210        -0.011419      0.144001     -0.543914
      3.27983      3.74099     16.50734         0.014021      0.053667     -0.629025
      3.27886      0.79271     17.26863         0.024132      0.466168     -0.294046
      0.00001      0.79330     17.26900        -0.036723      0.396816     -0.299166
      4.91039     14.56496     17.89785         0.064172      0.085749     -0.163007
      1.63884     14.56334     17.89832        -0.045977      0.098735     -0.172472
      1.63350      2.70341     18.42199         0.086869     -0.226875      0.388544
      4.92739      2.70349     18.42215        -0.083887     -0.232350      0.408506
      3.27064     16.29481     19.09756         0.048088      0.019165      0.237066
     -0.00698     16.29310     19.09574        -0.042887     -0.051846      0.212811
     -0.00364      1.45900     20.11842         0.001234     -0.339890     -0.127156
      3.27721      1.45829     20.11528         0.030486     -0.276005     -0.081036
 -----------------------------------------------------------------------------------
    total drift:                               -0.024002     -0.022914     -0.002154
```

For each point the relaxation's driver returned the following. Its force is the largest on a free atom, after the crystal's are taken off.

| Point | Energy (eV) | Work added back (eV) | Largest force (eV/Å) | Surface energy (J/m²) | Expected further fall (J/m²) | Electronic cycles |
| --- | --- | --- | --- | --- | --- | --- |
| 1 | −2604.3436 | 0.0026 | 0.476 | 2.7329 | 0.0152 | 64 |

At the lowest point, γ = (E_slab + W − N e_crystal)/2A = (−2604.3436 + (0.0026) − 72 × (−36.69073))/(2 × 109.60) = 0.17057 eV/Å², or 2.733 J/m². PET-MAD gave 2.749. The largest force on a held atom is 0.68 eV/Å. No step was taken in DFT, so this is its energy at PET-MAD's geometry, and a step is expected to gain 0.0152 J/m².

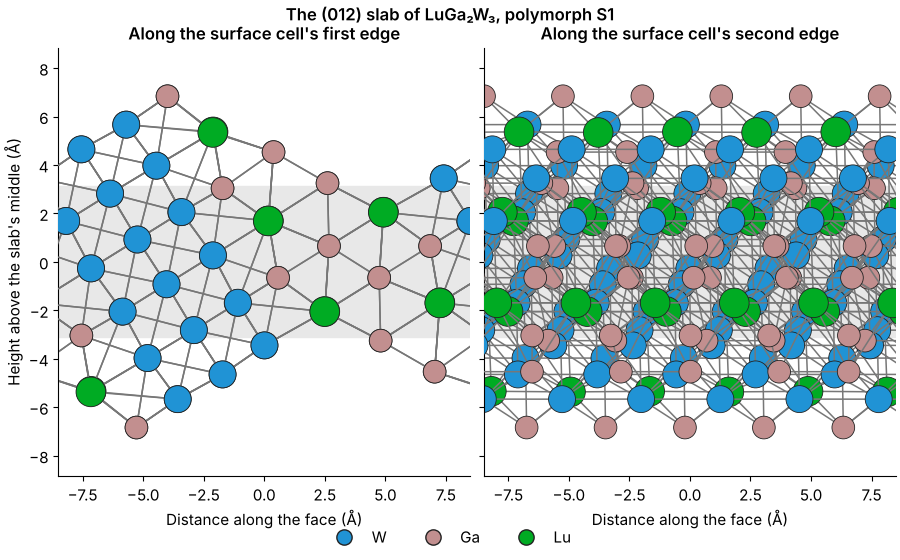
The (012) slab as PET-MAD relaxed it, seen edge on from two directions, with vacuum above and below. The grey band spans the atoms that were held where the crystal has them.

To test the thickness, the same cut is relaxed in PET-MAD with more repeats and a deeper skin of free atoms, in the cut's own symmetry. It returned:

| Atoms | Thickness (Å) | Energy (eV) | Crystal's energy per atom (eV) | γ (J/m²) |
| --- | --- | --- | --- | --- |
| 72 | 13.66 | −584.5885 | −8.641763 | 2.7495 |
| 96 | 17.40 | −792.1958 | −8.641763 | 2.7345 |

Once relaxed it has Ga outermost. The atom that moved most is Ga 5, by 0.26 Å. The atoms are numbered in the order of VASP's output. In the table x and y lie in the face and z is the height above the slab's middle, all in Å. The move is from the atom's place in the crystal, and a positive outward move is away from the middle. Neighbours are counted out to the bonds' cutoffs.

| Atom | x | y | z | Move | Outward | Neighbours in the crystal, as cut and relaxed |
| --- | --- | --- | --- | --- | --- | --- |
| Ga 1 | 3.287 | 1.880 | −6.839 | 0.095 | +0.008 | 9, 5, 5 |
| Ga 2 | −0.007 | 1.882 | −6.838 | 0.093 | +0.007 | 9, 5, 5 |
| Ga 3 | −1.446 | 14.189 | −4.533 | 0.169 | +0.136 | 10, 7, 7 |
| Ga 4 | 1.438 | 14.191 | −4.533 | 0.171 | +0.138 | 10, 7, 7 |
| Ga 5 | 1.885 | 11.961 | −3.251 | 0.258 | +0.161 | 10, 7, 7 |
| Ga 6 | 4.670 | 11.963 | −3.251 | 0.258 | +0.162 | 10, 7, 7 |
| Ga 7 | 1.647 | 16.294 | −3.039 | 0.063 | −0.050 | 9, 9, 9 |
| Ga 8 | 4.906 | 16.295 | −3.038 | 0.063 | −0.050 | 9, 9, 9 |
| Ga 9 | 1.617 | 7.727 | −0.654 | held |  | 9, 9, 9 |
| Ga 10 | 4.944 | 7.727 | −0.654 | held |  | 9, 9, 9 |
| Ga 11 | 5.213 | 11.900 | −0.654 | held |  | 10, 10, 10 |
| Ga 12 | 1.344 | 11.901 | −0.653 | held |  | 10, 10, 10 |
| Ga 13 | 1.929 | 9.829 | 0.653 | held |  | 10, 10, 10 |
| Ga 14 | 4.628 | 9.830 | 0.654 | held |  | 10, 10, 10 |
| Ga 15 | 1.657 | 14.003 | 0.654 | held |  | 9, 9, 9 |
| Ga 16 | 4.897 | 14.003 | 0.654 | held |  | 9, 9, 9 |
| Ga 17 | 1.626 | 5.436 | 3.039 | 0.063 | −0.050 | 9, 9, 9 |
| Ga 18 | 4.935 | 5.436 | 3.038 | 0.063 | −0.050 | 9, 9, 9 |
| Ga 19 | 5.171 | 9.767 | 3.251 | 0.258 | +0.162 | 10, 7, 7 |
| Ga 20 | 1.388 | 9.770 | 3.251 | 0.258 | +0.161 | 10, 7, 7 |
| Ga 21 | 1.835 | 7.539 | 4.533 | 0.171 | +0.138 | 10, 7, 7 |
| Ga 22 | 4.719 | 7.541 | 4.533 | 0.169 | +0.136 | 10, 7, 7 |
| Ga 23 | 4.928 | 3.162 | 6.838 | 0.093 | +0.007 | 9, 5, 5 |
| Ga 24 | 1.633 | 3.163 | 6.839 | 0.095 | +0.008 | 9, 5, 5 |
| Lu 25 | 4.926 | −0.002 | −5.367 | 0.082 | −0.069 | 16, 12, 12 |
| Lu 26 | 1.640 | 0.014 | −5.342 | 0.097 | −0.090 | 16, 12, 12 |
| Lu 27 | 3.281 | 9.651 | −2.053 | held |  | 16, 13, 13 |
| Lu 28 | −0.005 | 9.658 | −2.049 | held |  | 16, 13, 13 |
| Lu 29 | 3.278 | 14.401 | −1.694 | held |  | 16, 16, 16 |
| Lu 30 | −0.007 | 14.408 | −1.689 | held |  | 16, 16, 16 |
| Lu 31 | 3.281 | 7.323 | 1.689 | held |  | 16, 16, 16 |
| Lu 32 | −0.005 | 7.330 | 1.694 | held |  | 16, 16, 16 |
| Lu 33 | 3.278 | 12.072 | 2.049 | held |  | 16, 13, 13 |
| Lu 34 | −0.007 | 12.079 | 2.053 | held |  | 16, 13, 13 |
| Lu 35 | 3.280 | 5.030 | 5.342 | 0.097 | −0.090 | 16, 12, 12 |
| Lu 36 | −0.005 | 5.045 | 5.367 | 0.082 | −0.069 | 16, 12, 12 |
| W 37 | 1.643 | 3.585 | −5.665 | 0.142 | −0.135 | 14, 10, 10 |
| W 38 | 4.924 | 3.584 | −5.668 | 0.138 | −0.126 | 14, 10, 10 |
| W 39 | 3.280 | 5.437 | −4.645 | 0.026 | −0.022 | 14, 10, 10 |
| W 40 | 0.003 | 5.435 | −4.647 | 0.025 | −0.020 | 14, 10, 10 |
| W 41 | −0.007 | 2.340 | −3.971 | 0.040 | −0.039 | 14, 14, 14 |
| W 42 | 3.287 | 2.340 | −3.971 | 0.040 | −0.039 | 14, 14, 14 |
| W 43 | 1.634 | 7.167 | −3.448 | 0.202 | −0.027 | 14, 10, 10 |
| W 44 | 4.931 | 7.165 | −3.447 | 0.204 | −0.027 | 14, 10, 10 |
| W 45 | 4.921 | 4.250 | −2.818 | held |  | 14, 14, 14 |
| W 46 | 1.642 | 4.250 | −2.818 | held |  | 14, 14, 14 |
| W 47 | 1.641 | 1.302 | −2.057 | held |  | 14, 14, 14 |
| W 48 | 4.924 | 1.311 | −2.051 | held |  | 14, 14, 14 |
| W 49 | −0.003 | 6.061 | −1.691 | held |  | 14, 14, 14 |
| W 50 | 3.280 | 6.070 | −1.686 | held |  | 14, 14, 14 |
| W 51 | 3.279 | 3.121 | −0.925 | held |  | 14, 14, 14 |
| W 52 | 0.000 | 3.122 | −0.924 | held |  | 14, 14, 14 |
| W 53 | 6.565 | 0.005 | −0.268 | held |  | 14, 14, 14 |
| W 54 | 3.283 | 0.005 | −0.268 | held |  | 14, 14, 14 |
| W 55 | 1.637 | 5.038 | 0.268 | held |  | 14, 14, 14 |
| W 56 | 4.924 | 5.038 | 0.268 | held |  | 14, 14, 14 |
| W 57 | 4.921 | 1.921 | 0.924 | held |  | 14, 14, 14 |
| W 58 | 1.642 | 1.922 | 0.925 | held |  | 14, 14, 14 |
| W 59 | −0.007 | 15.660 | 1.686 | held |  | 14, 14, 14 |
| W 60 | 3.276 | 15.669 | 1.691 | held |  | 14, 14, 14 |
| W 61 | −0.003 | 3.733 | 2.051 | held |  | 14, 14, 14 |
| W 62 | 3.280 | 3.741 | 2.057 | held |  | 14, 14, 14 |
| W 63 | 3.279 | 0.793 | 2.818 | held |  | 14, 14, 14 |
| W 64 | 0.000 | 0.793 | 2.818 | held |  | 14, 14, 14 |
| W 65 | 4.910 | 14.565 | 3.447 | 0.204 | −0.027 | 14, 10, 10 |
| W 66 | 1.639 | 14.563 | 3.448 | 0.202 | −0.027 | 14, 10, 10 |
| W 67 | 1.633 | 2.703 | 3.971 | 0.040 | −0.039 | 14, 14, 14 |
| W 68 | 4.927 | 2.703 | 3.971 | 0.040 | −0.039 | 14, 14, 14 |
| W 69 | 3.271 | 16.295 | 4.647 | 0.025 | −0.020 | 14, 10, 10 |
| W 70 | −0.007 | 16.293 | 4.645 | 0.026 | −0.022 | 14, 10, 10 |
| W 71 | −0.004 | 1.459 | 5.668 | 0.138 | −0.126 | 14, 10, 10 |
| W 72 | 3.277 | 1.458 | 5.665 | 0.142 | −0.135 | 14, 10, 10 |

These are the cut slab's bonds that have an atom within 2 Å of the outermost ones, with the same pairs of atoms after relaxing.

| Bond | Count | Mean and range as cut (Å) | Relaxed (Å) |
| --- | --- | --- | --- |
| Ga–W | 12 | 2.651 (2.54 to 2.84) | 2.728 (2.64 to 2.90) |
| Ga–Lu | 24 | 2.987 (2.88 to 3.33) | 2.959 (2.87 to 3.21) |
| Lu–Lu | 4 | 3.284 (3.28 to 3.29) | 3.284 (3.28 to 3.29) |
| Lu–W | 16 | 3.382 (3.15 to 3.61) | 3.371 (3.16 to 3.60) |
| W–W | 24 | 2.871 (2.69 to 3.29) | 2.816 (2.67 to 3.29) |

No surface stress is taken from this slab, since a held atom is under more than 0.5 eV/Å or has lost a neighbour.

By Tersoff and Hamann's rule, an STM's current follows the density of the states between the Fermi level and the bias, at the tip. The tip is set to follow the density that those states have on average 2.5 Å above the outermost atom, or 8 times their largest near 5 Å if that is more. From VASP's partial densities the program returned:

| States | Window on the slab's zero (eV) | Levels in it | Density followed (e/Å³) | Lowest and highest tip (Å) | Corrugation (Å) |
| --- | --- | --- | --- | --- | --- |
| filled | 0.14 to 0.64 | 69 | 1.03e−04 | −0.92 and 3.17 | 4.09 |
| empty | 0.64 to 1.14 | 47 | 7.94e−05 | −0.86 and 3.16 | 4.02 |

The tip is kept between −2.0 and 5 Å. An image that rests on few levels depends on the k-mesh.

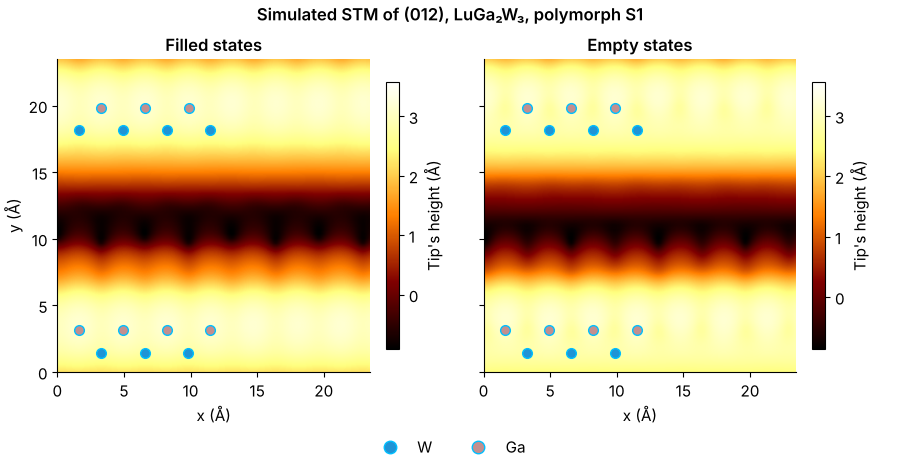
The (012) slab's upper side in a simulated constant-current STM, from its filled and empty states within 0.5 eV of the Fermi level. Heights are from the outermost atom, and the atoms within 1.2 Å of that are marked in the left half.

### What the slabs give

| Face | DFT (J/m²) | PET-MAD (J/m²) | Ratio | 2γ in DFT (meV/Å²) |
| --- | --- | --- | --- | --- |
| (010) | 2.656 | 2.742 | 0.97 | 331.6 |
| (012) | 2.733 | 2.749 | 0.99 | 341.1 |

The errors of (010) in J/m² are 0.010 for further relaxation and 0.000 for the thickness, which combine as √(0.010² + 0.000²) = 0.010. The errors of (012) in J/m² are 0.015 for further relaxation and 0.015 for the thickness, which combine as √(0.015² + 0.015²) = 0.021. The error bars cover further relaxation and the thickness. They don't cover the mesh or the functional's own error.

The least work that parts the crystal along (010) is that of making two faces, 2γ = 5.313 J/m², or less once the slab is fully relaxed.

### Result

Of the 2 faces calculated in r²SCAN+rVV10, the lowest is (010) at 2.66 ± 0.01 J/m², with Ga, Lu and W outermost. Its cut breaks 16 Ga–Lu bonds, 2 Ga–Ga bonds, 4 Ga–W bonds, 4 Lu–W bonds and 20 W–W bonds in each surface cell. Making two such faces takes at most 2γ = 5.31 J/m², or 332 meV/Å². Next comes (012) at 2.73 ± 0.02 J/m². PET-MAD gives 2.74 and 2.75 for these. The error bars cover further relaxation and the thickness. They don't cover the mesh or the functional's own error. In PET-MAD the 12 faces run from 1.74 to 2.90 J/m².

By PET-MAD's energies the equilibrium crystal has the most area on (001) (29% of its area), (012) (15%) and (010) (13%), with a mean of 2.43 J/m².

### Limits

The faces are clean, in vacuum and at 0 K, and have the crystal's own composition. A rearrangement that one shake missed, a reconstruction in a larger cell, another termination or adsorbed molecules could lower them. The relaxation of (010) ended with forces of up to 0.23 eV/Å. Its next step was expected to gain 0.010 J/m², and later ones could gain more. The relaxation of (012) ended with forces of up to 0.48 eV/Å. Its next step was expected to gain 0.015 J/m², and later ones could gain more. (012) has one DFT point, at PET-MAD's geometry. (001) has no DFT value, since its run didn't finish. PET-MAD's lowest face, (001), has no DFT value, so the lowest in DFT may not be the lowest. Spin–orbit coupling is left out, though it is strong in W.

Further known sources of error: the slab's atoms that were held still; the electrons' incomplete convergence.

